# Simulated properties of NaZn2AsSe, polymorph F3-6

The nominal charges in NaZn2AsSe are Na +1, Zn +2, As -3 and Se -2. A structure search gave the polymorphs and their orderings their names. “The learned potential” is the interatomic potential of that search. PET-MAD and PET-OMat are open learned potentials, and are named wherever they're used. Our DFT code, like VASP, is a plane-wave DFT code. These logs supplement a report on the compound, whose other calculations supply the inputs that aren't derived here.

F3-6, an ordered state, as relaxed in r²SCAN+rVV10 with no U, in fractional coordinates:
Cm; a 7.085, b 4.091, c 29.246, α 90.0, β 94.6, γ 90.0
Na 2a 0.209 0.000 0.591
Na 2a 0.626 0.000 0.842
Na 2a 0.207 0.500 0.091
Na 2a 0.292 0.500 0.340
Zn 2a 0.514 0.500 0.012
Zn 2a 0.427 0.500 0.746
Zn 2a 0.325 0.000 0.940
Zn 2a 0.567 0.000 0.665
Zn 2a 0.351 0.500 0.517
Zn 2a 0.092 0.000 0.242
Zn 2a 0.991 0.500 0.436
Zn 2a 0.901 0.500 0.170
As 2a 0.520 0.000 0.522
As 2a 0.399 0.500 0.660
As 2a 0.852 0.500 0.024
As 2a 0.063 0.000 0.158
Se 2a 0.271 0.000 0.777
Se 2a 0.480 0.500 0.906
Se 2a 0.936 0.500 0.276
Se 2a 0.147 0.000 0.405
Na has 6 As/Se at 3.01–3.11 Å; Zn has 3 or 4 As/Se at 2.37–2.56 Å.
By those neighbours, the Na polyhedra share edges with one another and form sheets; the Zn polyhedra share corners with one another and form sheets. All the bonds between cations and anions together form a three-dimensional network.

A calculation below may use another cell or other axes, or relax the structure again.

## Charges and bonding of NaZn2AsSe in polymorph F3-6

It is one ordered structure, in space group Cm.

Bader's analysis divides space at the surfaces across which the electron density has no gradient, so that each nucleus has a basin. The basins were found in the density of all electrons, rebuilt from the projector-augmented waves, with the weights of Yu and Trinkle in critic2. The smooth valence density was then added up in them, since a grid can't resolve the cusps at the nuclei.

The cell has 20 atoms, and these vectors in Å, which fix the axes x, y and z and all fractional coordinates: a₁ = (0.0000, -4.0906, 0.0000); a₂ = (-3.5425, 2.0453, -0.0007); a₃ = (-1.1745, 2.0453, -29.1508). The density is that of r²SCAN+rVV10 in VASP at 600 eV, on a 7×7×1 mesh of k-points, and is tabulated on a grid of 72×72×500 points.

```
       N       E                     dE             d eps       ncg     rms          rms(c)
DAV:   1    -0.208692301621E+03   -0.20869E+03   -0.56893E+00  8760   0.209E+01    0.255E+00
DAV:   2    -0.208517833579E+03    0.17447E+00   -0.11677E+00  8392   0.185E+01    0.879E-01
DAV:   3    -0.208506761101E+03    0.11072E-01   -0.13972E-01  9320   0.849E+00    0.399E-01
DAV:   4    -0.208506271525E+03    0.48958E-03   -0.48717E-02  9264   0.388E+00    0.161E-01
DAV:   5    -0.208506317438E+03   -0.45913E-04   -0.65757E-03  9496   0.125E+00    0.998E-02
DAV:   6    -0.208505835290E+03    0.48215E-03   -0.15420E-03  8704   0.324E-01    0.334E-02
DAV:   7    -0.208505614446E+03    0.22084E-03   -0.40554E-04  7336   0.319E-01    0.199E-02
DAV:   8    -0.208505548442E+03    0.66003E-04   -0.54922E-05  6728   0.198E-01    0.965E-03
DAV:   9    -0.208505496540E+03    0.51902E-04   -0.17016E-05  5288   0.790E-02    0.439E-03
DAV:  10    -0.208505495206E+03    0.13333E-05   -0.75627E-06  4448   0.883E-02
   1 F= -.20850550E+03 E0= -.20850550E+03  d E =-.379556E-34
```

This is critic2's table, with the atoms in order of atomic number. Volumes are in bohr³, each of 0.14818 Å³. The last column has the valence electrons in each basin, and the columns cp, ncp and mult, which label the sites, aren't used. Nor are Pop and Lap, the sums of the whole density and its Laplacian, which the cusps spoil.

```
* Integrated atomic properties
# Integrable properties 1 to 4
# Id   cp   ncp   Name  Z   mult     Volume            Pop             Lap          electrons
  1    1    1      Na   11  --   6.28260625E+01  1.00837049E+01 -2.13757634E-01  6.16080888E+00
  2    2    2      Na   11  --   6.51373553E+01  1.01319821E+01 -1.37537735E-01  6.14528068E+00
  3    3    3      Na   11  --   6.27789800E+01  1.00991994E+01 -1.50241452E-01  6.15758813E+00
  4    4    4      Na   11  --   6.51315654E+01  1.01256832E+01 -1.37454938E-01  6.14529458E+00
  5    5    5      Zn   30  --   1.08167872E+02  3.29867941E+01 -6.89434612E+00  1.14801417E+01
  6    6    6      Zn   30  --   1.01295265E+02  3.03949333E+01  5.02303032E-01  1.12688794E+01
  7    7    7      Zn   30  --   1.02231899E+02  2.98032821E+01  8.29524953E-01  1.12662722E+01
  8    8    8      Zn   30  --   1.15872032E+02  2.97231901E+01  1.13627124E+00  1.15302339E+01
  9    9    9      Zn   30  --   1.15921270E+02  2.87134583E+01  3.82901322E-01  1.15304601E+01
  10   10   10     Zn   30  --   1.02158593E+02  2.98333538E+01  5.50453318E-01  1.12667037E+01
  11   11   11     Zn   30  --   1.01342289E+02  2.93204464E+01  3.17166592E-01  1.12687064E+01
  12   12   12     Zn   30  --   1.08075667E+02  2.87698692E+01  1.16298054E+00  1.14795487E+01
  13   13   13     As   33  --   1.98885196E+02  3.43258538E+01 -2.29616482E-01  1.59987644E+01
  14   14   14     As   33  --   1.98808809E+02  3.65741736E+01 -1.18959835E+00  1.59989609E+01
  15   15   15     As   33  --   2.02696336E+02  3.35048707E+01  6.71433136E+00  1.60312186E+01
  16   16   16     As   33  --   2.02672659E+02  3.34098623E+01 -1.77238468E+00  1.60314697E+01
  17   17   17     Se   34  --   2.35925614E+02  3.38554800E+01 -5.53759752E-01  7.04928159E+00
  18   18   18     Se   34  --   2.32382682E+02  3.42725465E+01 -2.89266212E-01  7.07050058E+00
  19   19   19     Se   34  --   2.32207571E+02  3.41858732E+01  3.29071105E-01  7.07044941E+00
  20   20   20     Se   34  --   2.36044081E+02  3.38803360E+01 -3.57040114E-01  7.04943951E+00
------------------------------------------------------------------------------------------------
  Sum                            2.85056180E+03  5.53994893E+02  9.19048171E-12  2.08000003E+02
```

critic2 took 8.2 s, reading the grids included, with 16 threads (AMD EPYC).

The basins hold 208.000 of the cell's 208 valence electrons, and fill 422.41 of its 422.41 Å³. An atom's charge is the valence count that the calculation gives it, less the electrons N in its basin. Its radius is that of a sphere of the basin's volume.

| Site | Atoms | Fractional position | Valence | N | Charge (e) | Volume (Å³) | Radius (Å) |
| --- | --- | --- | --- | --- | --- | --- | --- |
| Na1 | 1 | 0.209 0.828 0.591 | 7 | 6.161 | +0.839 | 9.31 | 1.31 |
| Na2 | 1 | 0.626 0.410 0.842 | 7 | 6.145 | +0.855 | 9.65 | 1.32 |
| Na3 | 1 | 0.707 0.323 0.091 | 7 | 6.158 | +0.842 | 9.30 | 1.30 |
| Na4 | 1 | 0.792 0.243 0.340 | 7 | 6.145 | +0.855 | 9.65 | 1.32 |
| Zn1 | 1 | 0.014 0.017 0.012 | 12 | 11.480 | +0.520 | 16.03 | 1.56 |
| Zn2 | 1 | 0.927 0.109 0.746 | 12 | 11.269 | +0.731 | 15.01 | 1.53 |
| Zn3 | 1 | 0.325 0.709 0.940 | 12 | 11.266 | +0.734 | 15.15 | 1.53 |
| Zn4 | 1 | 0.567 0.470 0.665 | 12 | 11.530 | +0.470 | 17.17 | 1.60 |
| Zn5 | 1 | 0.851 0.186 0.517 | 12 | 11.530 | +0.470 | 17.18 | 1.60 |
| Zn6 | 1 | 0.092 0.941 0.242 | 12 | 11.267 | +0.733 | 15.14 | 1.53 |
| Zn7 | 1 | 0.491 0.545 0.436 | 12 | 11.269 | +0.731 | 15.02 | 1.53 |
| Zn8 | 1 | 0.401 0.631 0.170 | 12 | 11.479 | +0.521 | 16.02 | 1.56 |
| As1 | 1 | 0.520 0.517 0.522 | 15 | 15.999 | -0.999 | 29.47 | 1.92 |
| As2 | 1 | 0.899 0.138 0.660 | 15 | 15.999 | -0.999 | 29.46 | 1.92 |
| As3 | 1 | 0.352 0.679 0.024 | 15 | 16.031 | -1.031 | 30.04 | 1.93 |
| As4 | 1 | 0.063 0.968 0.158 | 15 | 16.032 | -1.032 | 30.03 | 1.93 |
| Se1 | 1 | 0.271 0.765 0.777 | 6 | 7.049 | -1.049 | 34.96 | 2.03 |
| Se2 | 1 | 0.980 0.054 0.906 | 6 | 7.071 | -1.071 | 34.44 | 2.02 |
| Se3 | 1 | 0.436 0.597 0.276 | 6 | 7.070 | -1.070 | 34.41 | 2.02 |
| Se4 | 1 | 0.147 0.889 0.405 | 6 | 7.049 | -1.049 | 34.98 | 2.03 |

For an error bar the charges were found again in r²SCAN with lighter settings: 500 eV, a 4×4×1 mesh, a grid of 60×60×432 points and no rVV10.

```
* Integrated atomic properties
# Integrable properties 1 to 4
# Id   cp   ncp   Name  Z   mult     Volume            Pop             Lap          electrons
  1    1    1      Na   11  --   6.29780131E+01  1.00668640E+01  1.46309202E-01  6.15907339E+00
  2    2    2      Na   11  --   6.52811707E+01  1.01307200E+01  7.99861054E-02  6.14337509E+00
  3    3    3      Na   11  --   6.29207338E+01  1.00654119E+01  1.86256937E-01  6.15562915E+00
  4    4    4      Na   11  --   6.52771414E+01  1.00636285E+01  1.16125259E-02  6.14341458E+00
  5    5    5      Zn   30  --   1.06777078E+02  3.47706606E+01 -1.32167334E+01  1.14510940E+01
  6    6    6      Zn   30  --   1.01053906E+02  2.87248971E+01  9.05661854E-02  1.12611670E+01
  7    7    7      Zn   30  --   1.01993661E+02  2.85040793E+01 -2.14428518E-01  1.12585069E+01
  8    8    8      Zn   30  --   1.14392555E+02  2.87183757E+01 -1.36121838E+00  1.15004217E+01
  9    9    9      Zn   30  --   1.14446554E+02  3.21567914E+01 -1.06285893E+01  1.15008322E+01
  10   10   10     Zn   30  --   1.01925039E+02  2.78625892E+01 -3.32806179E-01  1.12591766E+01
  11   11   11     Zn   30  --   1.01105509E+02  2.78422619E+01 -1.91491563E-01  1.12610484E+01
  12   12   12     Zn   30  --   1.06689590E+02  2.87620624E+01 -3.31237253E+00  1.14503620E+01
  13   13   13     As   33  --   2.00049256E+02  3.30548573E+01  1.06026776E+01  1.60262687E+01
  14   14   14     As   33  --   1.99974907E+02  3.40049675E+01  1.47532131E+00  1.60266698E+01
  15   15   15     As   33  --   2.03773207E+02  3.27457269E+01  1.34515636E+01  1.60580483E+01
  16   16   16     As   33  --   2.03761114E+02  3.53783744E+01  3.31740728E+00  1.60582958E+01
  17   17   17     Se   34  --   2.36316178E+02  3.45848846E+01  2.73896160E-01  7.06105846E+00
  18   18   18     Se   34  --   2.32793805E+02  3.37717225E+01 -4.90744241E-01  7.08221622E+00
  19   19   19     Se   34  --   2.32623774E+02  3.63307125E+01  1.18591631E-01  7.08221557E+00
  20   20   20     Se   34  --   2.36428608E+02  3.39368617E+01 -5.80441024E-03  7.06112961E+00
------------------------------------------------------------------------------------------------
  Sum                            2.85056180E+03  5.51476449E+02  1.23628391E-11  2.08000003E+02
```

critic2 took 3.0 s, reading the grids included, with 16 threads (Intel(R) Xeon(R) Processor).

Then they were found with those settings in the hybrid HSE06.

```
       N       E                     dE             d eps       ncg     rms          rms(c)
DAV:   1    -0.687676213657E+02   -0.68768E+02   -0.63338E+00  3744   0.325E+01    0.381E+00
DAV:   2    -0.688487067174E+02   -0.81085E-01   -0.95279E-01  3678   0.602E+00    0.311E+00
DAV:   3    -0.688335468633E+02    0.15160E-01   -0.44027E-02  3252   0.282E+00    0.230E+00
DAV:   4    -0.688276545553E+02    0.58923E-02   -0.12947E-02  3120   0.130E+00    0.163E+00
DAV:   5    -0.688249496751E+02    0.27049E-02   -0.25582E-03  2268   0.448E-01    0.117E+00
DAV:   6    -0.688234110621E+02    0.15386E-02   -0.78220E-04  1632   0.223E-01    0.853E-01
DAV:   7    -0.688225455984E+02    0.86546E-03   -0.50638E-04  1416   0.216E-01    0.616E-01
DAV:   8    -0.688220659955E+02    0.47960E-03   -0.37041E-04  1356   0.226E-01    0.450E-01
DAV:   9    -0.688218149944E+02    0.25100E-03   -0.38177E-04  1344   0.166E-01    0.322E-01
DAV:  10    -0.688216836966E+02    0.13130E-03   -0.28079E-04  1326   0.186E-01    0.232E-01
DAV:  11    -0.688216156502E+02    0.68046E-04   -0.20512E-04  1326   0.147E-01    0.167E-01
DAV:  12    -0.688215839190E+02    0.31731E-04   -0.16975E-04  1326   0.123E-01    0.116E-01
DAV:  13    -0.688215685010E+02    0.15418E-04   -0.11524E-04  1326   0.129E-01    0.817E-02
DAV:  14    -0.688215628709E+02    0.56300E-05   -0.89253E-05  1326   0.853E-02
   1 F= -.68821563E+02 E0= -.68821563E+02  d E =-.568845E-31
```

```
* Integrated atomic properties
# Integrable properties 1 to 4
# Id   cp   ncp   Name  Z   mult     Volume            Pop             Lap          electrons
  1    1    1      Na   11  --   6.31342697E+01  1.00757646E+01  4.26640128E-01  6.16762893E+00
  2    2    2      Na   11  --   6.54934900E+01  1.01366801E+01  2.55880438E-01  6.14908490E+00
  3    3    3      Na   11  --   6.30425480E+01  1.00740705E+01  4.65387262E-01  6.16380993E+00
  4    4    4      Na   11  --   6.54883909E+01  1.00695701E+01  1.64291304E-01  6.14910884E+00
  5    5    5      Zn   30  --   1.05169761E+02  3.47471454E+01 -1.32730162E+01  1.14281066E+01
  6    6    6      Zn   30  --   1.00063143E+02  2.87079566E+01  1.60752092E-01  1.12445093E+01
  7    7    7      Zn   30  --   1.00724787E+02  2.84854592E+01 -2.06331101E-01  1.12401024E+01
  8    8    8      Zn   30  --   1.12360628E+02  2.86882266E+01 -8.44322659E-01  1.14709793E+01
  9    9    9      Zn   30  --   1.12412973E+02  3.21264706E+01 -1.05597466E+01  1.14713154E+01
  10   10   10     Zn   30  --   1.00657384E+02  2.78439262E+01 -3.03439391E-01  1.12407152E+01
  11   11   11     Zn   30  --   1.00115590E+02  2.78253390E+01 -1.52995966E-01  1.12444094E+01
  12   12   12     Zn   30  --   1.05092140E+02  2.87389178E+01 -2.74614298E+00  1.14275646E+01
  13   13   13     As   33  --   2.02071462E+02  3.30827557E+01  1.01760752E+01  1.60535344E+01
  14   14   14     As   33  --   2.01993638E+02  3.40328355E+01  1.00988535E+00  1.60538675E+01
  15   15   15     As   33  --   2.05595412E+02  3.27700947E+01  1.34490561E+01  1.60814257E+01
  16   16   16     As   33  --   2.05577128E+02  3.54026623E+01  2.60518916E+00  1.60815849E+01
  17   17   17     Se   34  --   2.37150372E+02  3.45971800E+01  1.20592314E-01  7.07318550E+00
  18   18   18     Se   34  --   2.33664630E+02  3.37827515E+01 -7.38205603E-01  7.09290372E+00
  19   19   19     Se   34  --   2.33487325E+02  3.63416633E+01  6.99468382E-02  7.09282752E+00
  20   20   20     Se   34  --   2.37266727E+02  3.39492217E+01 -7.94957383E-02  7.07333926E+00
------------------------------------------------------------------------------------------------
  Sum                            2.85056180E+03  5.51478691E+02 -1.29182498E-11  2.08000003E+02
```

The error bar is the root of the sum of the squares of the two changes in each element's mean. It covers the settings and the choice between these two functionals, and not the choice of how to divide space.

| Element | First run (e) | Lighter settings (e) | HSE06 (e) | ± |
| --- | --- | --- | --- | --- |
| Na | +0.848 | +0.850 | +0.843 | 0.007 |
| Zn | +0.614 | +0.632 | +0.654 | 0.029 |
| As | -1.015 | -1.042 | -1.068 | 0.037 |
| Se | -1.060 | -1.072 | -1.083 | 0.016 |

Hirshfeld's rule divides space otherwise. It shares the density at each point among the atoms in proportion to their free, neutral densities, and usually gives smaller charges. Here it was applied to the smooth valence density of the first run.

```
* Integrated atomic properties
# Integrable properties 1 to 4
# Id   cp   ncp   Name  Z   mult     Volume            Pop             Lap          electrons
  1    1    1      Na   11  --   1.20007836E+02  1.07902756E+01  9.83487742E-01  6.87879323E+00
  2    2    2      Na   11  --   1.36411817E+02  1.08509168E+01  1.14215206E+00  6.84542010E+00
  3    3    3      Na   11  --   1.20737335E+02  1.08033651E+01  9.61025962E-01  6.87466363E+00
  4    4    4      Na   11  --   1.36396568E+02  1.08446089E+01  1.14051455E+00  6.84542259E+00
  5    5    5      Zn   30  --   1.23972064E+02  3.33347448E+01 -4.73716718E-01  1.18580653E+01
  6    6    6      Zn   30  --   1.29011188E+02  3.09069957E+01 -4.39610261E-02  1.17759118E+01
  7    7    7      Zn   30  --   1.28727551E+02  3.03117747E+01 -4.33002348E-02  1.17710558E+01
  8    8    8      Zn   30  --   1.28565151E+02  3.00128343E+01 -4.92405887E-01  1.18527286E+01
  9    9    9      Zn   30  --   1.28614619E+02  2.90030408E+01 -5.00107800E-01  1.18529123E+01
  10   10   10     Zn   30  --   1.28595672E+02  3.03414426E+01 -4.74817905E-02  1.17711053E+01
  11   11   11     Zn   30  --   1.29091610E+02  2.98326509E+01 -3.95763693E-02  1.17758846E+01
  12   12   12     Zn   30  --   1.23886745E+02  2.91184667E+01 -4.25695087E-01  1.18580302E+01
  13   13   13     As   33  --   1.55676069E+02  3.35975075E+01  1.41110898E-01  1.52234304E+01
  14   14   14     As   33  --   1.55625526E+02  3.58456084E+01  1.22284697E-01  1.52234004E+01
  15   15   15     As   33  --   1.56798127E+02  3.27523552E+01  1.51791614E-01  1.52324678E+01
  16   16   16     As   33  --   1.56786148E+02  3.26571050E+01  1.15764273E-01  1.52325056E+01
  17   17   17     Se   34  --   1.74455276E+02  3.30691754E+01 -6.54405024E-01  6.28574803E+00
  18   18   18     Se   34  --   1.71390782E+02  3.34574586E+01 -6.89173638E-01  6.27842398E+00
  19   19   19     Se   34  --   1.71286543E+02  3.33704686E+01 -6.88695058E-01  6.27809405E+00
  20   20   20     Se   34  --   1.74525171E+02  3.30940972E+01 -6.59613164E-01  6.28593935E+00
------------------------------------------------------------------------------------------------
  Sum                            2.85056180E+03  5.53994893E+02 -2.86092927E-10  2.08000003E+02
```

critic2 took 22.8 s, reading the grids included, with 16 threads (AMD EPYC).

| Element | Valence | Mean N | Hirshfeld charge (e) | Bader charge (e) |
| --- | --- | --- | --- | --- |
| Na | 7 | 6.861 | +0.139 | +0.848 |
| Zn | 12 | 11.814 | +0.186 | +0.614 |
| As | 15 | 15.228 | -0.228 | -1.015 |
| Se | 6 | 6.282 | -0.282 | -1.060 |

The nominal charges are oxidation states that were assumed with the composition, and not calculated, so they need not be this structure's. Against them the mean Bader charges are Na +0.85 for +1 (85%), Zn +0.61 for +2 (31%), As -1.02 for -3 (34%) and Se -1.06 for -2 (53%).

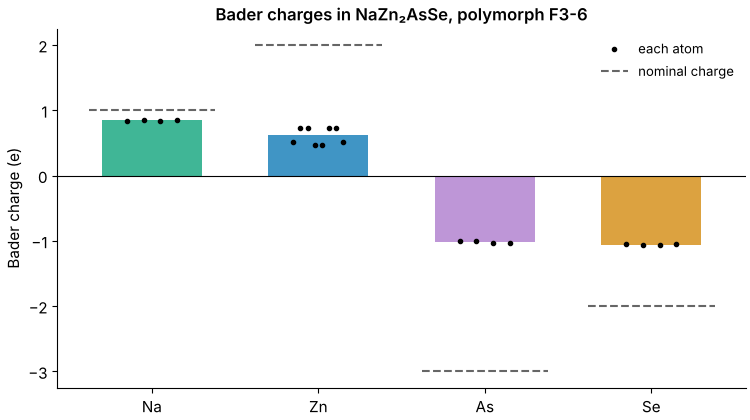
The Bader charge of each atom (dots) and each element's mean (bars), with the assumed nominal charges (dashed).

Neighbours are pairs with no third atom in the sphere that they span, and within 1.2 times either atom's nearest distance, with each distance scaled by the two covalent radii. A contact with under a fifth of the density of the densest one between the same elements is left out, as is one whose line dips twice. Along each pair's straight line the density of all electrons was interpolated, and its least value found. That lies close to the bond critical point of an unbent bond. It is low where closed shells touch, and higher where electrons are shared. Its place divides the distance into two radii.

| Pair | Distance (Å) | In the cell | Least density (e/Å³) | First radius (Å) | Second radius (Å) |
| --- | --- | --- | --- | --- | --- |
| Zn5–As1 | 2.366 | 2 | 0.496 | 1.09 | 1.28 |
| Zn4–As2 | 2.367 | 3 | 0.496 | 1.09 | 1.28 |
| Zn5–As1 | 2.367 | 1 | 0.496 | 1.09 | 1.28 |
| Zn1–As3 | 2.390 | 3 | 0.474 | 1.10 | 1.29 |
| Zn8–As4 | 2.391 | 3 | 0.473 | 1.10 | 1.29 |
| Zn6–As4 | 2.461 | 1 | 0.414 | 1.13 | 1.33 |
| Zn3–As3 | 2.462 | 1 | 0.413 | 1.13 | 1.33 |
| Zn2–As2 | 2.491 | 1 | 0.391 | 1.15 | 1.35 |
| Zn7–As1 | 2.491 | 1 | 0.391 | 1.15 | 1.35 |
| Zn2–Se1 | 2.537 | 3 | 0.363 | 1.12 | 1.42 |
| Zn7–Se4 | 2.537 | 3 | 0.363 | 1.12 | 1.42 |
| Zn3–Se2 | 2.555 | 1 | 0.349 | 1.12 | 1.43 |
| Zn3–Se2 | 2.556 | 2 | 0.348 | 1.12 | 1.43 |
| Zn6–Se3 | 2.556 | 3 | 0.348 | 1.12 | 1.43 |
| Na2–Se2 | 3.010 | 1 | 0.070 | 1.17 | 1.84 |
| Na4–Se3 | 3.010 | 2 | 0.070 | 1.17 | 1.84 |
| Na2–Se2 | 3.014 | 2 | 0.069 | 1.18 | 1.84 |
| Na4–Se3 | 3.014 | 1 | 0.069 | 1.18 | 1.84 |
| Na2–Se1 | 3.026 | 1 | 0.068 | 1.18 | 1.85 |
| Na4–Se4 | 3.027 | 2 | 0.068 | 1.18 | 1.85 |
| Na2–Se1 | 3.028 | 2 | 0.068 | 1.18 | 1.85 |
| Na4–Se4 | 3.030 | 1 | 0.067 | 1.18 | 1.85 |
| Na3–As4 | 3.054 | 2 | 0.069 | 1.19 | 1.86 |
| Na3–As3 | 3.055 | 1 | 0.069 | 1.19 | 1.86 |
| Na3–As3 | 3.059 | 2 | 0.068 | 1.19 | 1.87 |
| Na3–As4 | 3.059 | 1 | 0.068 | 1.19 | 1.87 |
| Na1–As2 | 3.103 | 2 | 0.066 | 1.21 | 1.89 |
| Na1–As2 | 3.104 | 1 | 0.066 | 1.21 | 1.89 |
| Na1–As1 | 3.104 | 1 | 0.066 | 1.21 | 1.89 |
| Na1–As1 | 3.105 | 2 | 0.066 | 1.21 | 1.89 |
| Na1–Zn4 | 3.204 | 1 | 0.049 | 1.28 | 1.92 |
| Na1–Zn4 | 3.205 | 2 | 0.049 | 1.28 | 1.92 |
| Na1–Zn5 | 3.205 | 2 | 0.049 | 1.28 | 1.92 |
| Na1–Zn5 | 3.206 | 1 | 0.049 | 1.28 | 1.92 |
| Na3–Zn1 | 3.301 | 2 | 0.046 | 1.29 | 2.01 |
| Na3–Zn8 | 3.302 | 1 | 0.046 | 1.29 | 2.01 |
| Na3–Zn8 | 3.306 | 2 | 0.046 | 1.29 | 2.02 |
| Na3–Zn1 | 3.306 | 1 | 0.046 | 1.29 | 2.02 |

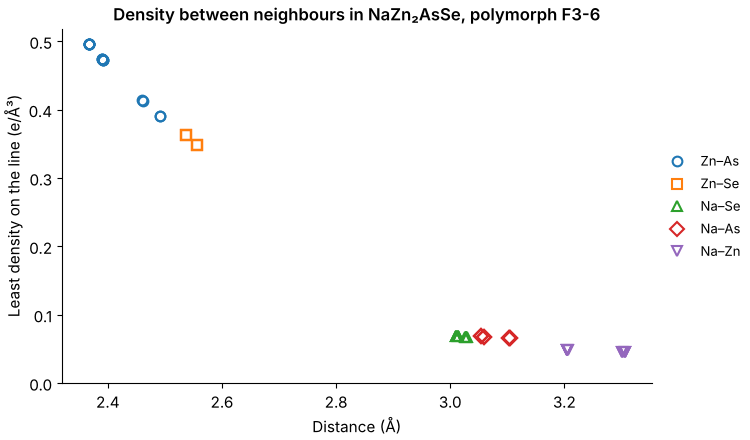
The least electron density on the straight line between each pair of neighbours, against their distance.

This is the density in e/Å³ along the densest contact of each pair of elements, against the share of the way from the first atom to the second.

| Share | Zn–As, 2.37 Å | Zn–Se, 2.54 Å | Na–Se, 3.01 Å | Na–As, 3.05 Å | Na–Zn, 3.21 Å |
| --- | --- | --- | --- | --- | --- |
| 0.15 | 27.7 | 22.4 | 5.14 | 4.88 | 4.09 |
| 0.20 | 9.87 | 7.31 | 1.57 | 1.47 | 1.16 |
| 0.25 | 3.51 | 2.49 | 0.495 | 0.457 | 0.345 |
| 0.30 | 1.45 | 1.01 | 0.175 | 0.162 | 0.119 |
| 0.35 | 0.777 | 0.542 | 0.0843 | 0.0807 | 0.0588 |
| 0.40 | 0.556 | 0.392 | 0.0701 | 0.0692 | 0.0487 |
| 0.45 | 0.498 | 0.364 | 0.0876 | 0.0857 | 0.0549 |
| 0.50 | 0.514 | 0.402 | 0.127 | 0.121 | 0.0701 |
| 0.55 | 0.585 | 0.488 | 0.195 | 0.177 | 0.095 |
| 0.60 | 0.69 | 0.627 | 0.302 | 0.262 | 0.134 |
| 0.65 | 0.876 | 0.833 | 0.469 | 0.395 | 0.206 |
| 0.70 | 1.3 | 1.16 | 0.723 | 0.592 | 0.363 |
| 0.75 | 2.68 | 1.94 | 1.14 | 0.972 | 0.797 |
| 0.80 | 8.07 | 5.18 | 2.36 | 2.29 | 2.38 |
| 0.85 | 28.5 | 20.8 | 9.31 | 9.46 | 9.24 |

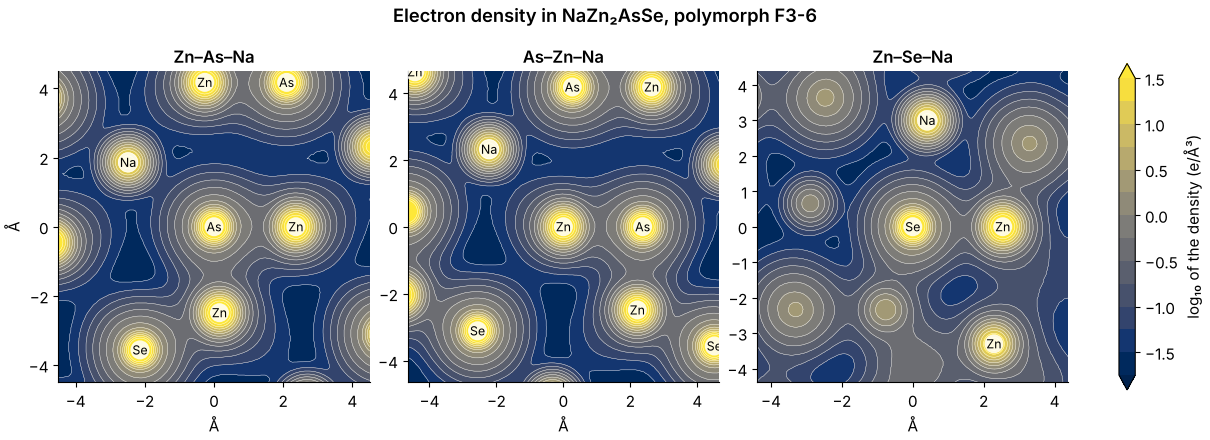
The density of all electrons in planes through Zn–As–Na, As–Zn–Na and Zn–Se–Na, with contours a quarter of a decade apart. Atoms within 0.35 Å of a plane are labelled.

The electron localisation function, ELF, is near 1 where electrons pair, 0.5 in a uniform gas, and near 0 between closed shells. It was found from the smooth valence orbitals on a grid of 28×28×180 points, so it is only qualitative near a nucleus, and means nothing inside the cores. These are its values along the same lines.

| Share | Zn–As | Zn–Se | Na–Se | Na–As | Na–Zn |
| --- | --- | --- | --- | --- | --- |
| 0.25 | 0.11 | 0.12 | 0.29 | 0.27 | 0.24 |
| 0.30 | 0.19 | 0.17 | 0.08 | 0.07 | 0.05 |
| 0.35 | 0.24 | 0.18 | 0.02 | 0.02 | 0.01 |
| 0.40 | 0.28 | 0.19 | 0.03 | 0.04 | 0.03 |
| 0.45 | 0.41 | 0.35 | 0.20 | 0.21 | 0.08 |
| 0.50 | 0.62 | 0.61 | 0.55 | 0.52 | 0.15 |
| 0.55 | 0.73 | 0.78 | 0.75 | 0.69 | 0.21 |
| 0.60 | 0.77 | 0.85 | 0.82 | 0.72 | 0.22 |
| 0.65 | 0.77 | 0.87 | 0.85 | 0.72 | 0.20 |
| 0.70 | 0.72 | 0.86 | 0.87 | 0.73 | 0.20 |
| 0.75 | 0.62 | 0.83 | 0.86 | 0.71 | 0.21 |

| Pair | Mean ELF where the density is least |
| --- | --- |
| Zn–As | 0.44 |
| Zn–Se | 0.30 |
| Na–Se | 0.02 |
| Na–As | 0.03 |
| Na–Zn | 0.02 |

Its maxima above 0.6 that lie over 0.45 Å from every nucleus mark bonding pairs, lone pairs, or the closed outer shell of an anion or a cation. One this close to a heavy atom can lie inside its core. In a void with almost no density the function is unreliable. Those over 0.5 Å beyond the nearest atom's covalent radius aren't listed. This is the highest beside each site.

| Nearest site | ELF | Fractional position | Distance (Å) | Next nearest | Its distance (Å) |
| --- | --- | --- | --- | --- | --- |
| Se4 | 0.91 | 0.143 0.893 0.372 | 0.95 | Na4 | 2.52 |
| Se1 | 0.91 | 0.286 0.750 0.811 | 0.98 | Na2 | 2.51 |
| Se3 | 0.90 | 0.429 0.571 0.306 | 0.88 | Na4 | 2.50 |
| Se2 | 0.90 | 0.964 0.071 0.878 | 0.84 | Na2 | 2.53 |
| As1 | 0.77 | 0.643 0.393 0.528 | 0.88 | Zn5 | 1.53 |
| As2 | 0.77 | 0.786 0.893 0.656 | 0.88 | Zn4 | 1.52 |
| As3 | 0.77 | 0.214 0.429 0.028 | 0.89 | Zn1 | 1.55 |
| As4 | 0.77 | 0.179 0.214 0.156 | 0.87 | Zn8 | 1.55 |

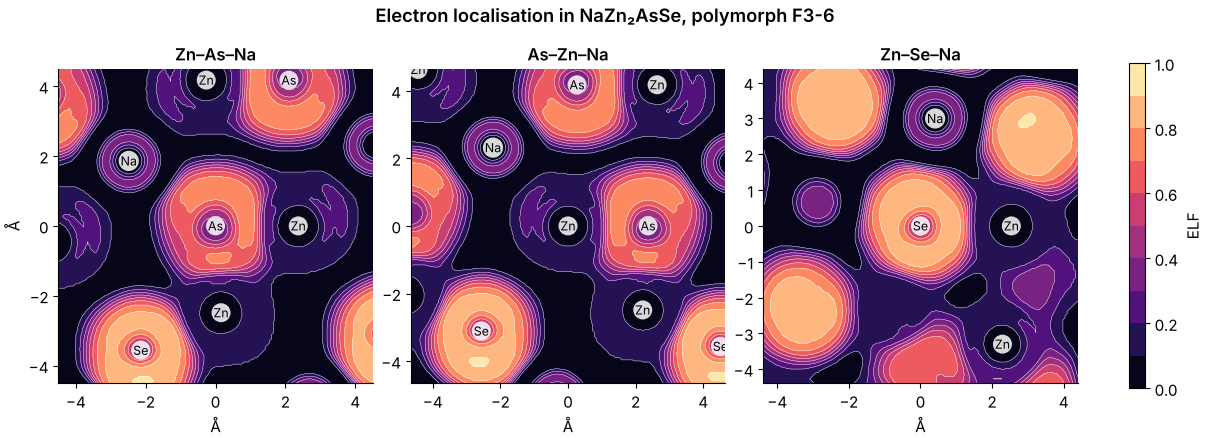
The electron localisation function of the valence electrons in planes through Zn–As–Na, As–Zn–Na and Zn–Se–Na. Atoms within 0.35 Å of a plane are labelled, and values inside their cores mean nothing. Any specks or ragged edges where the density is low are numerical noise.

VASP averages an electron's electrostatic energy in the smooth density over a small sphere round each nucleus. Between atoms of one element, a lower energy tends to bind the core electrons more tightly. It isn't a core level, which also feels exchange and correlation, and the true shape of the atom's own shells inside its sphere. So calculated core levels can split by more or less. These are VASP's values in eV, with the atoms in order of atomic number.

```
 average (electrostatic) potential at core
       1 -51.8300       2 -51.5127       3 -51.3004       4 -51.5158       5 -70.9528
       6 -71.2926       7 -71.1804       8 -71.4419       9 -71.4374      10 -71.1904
      11 -71.2881      12 -70.9567      13 -38.1400      14 -38.1436      15 -37.6715
      16 -37.6750      17 -59.4449      18 -59.4390      19 -59.4490      20 -59.4415
```

| Site | Energy at the core (eV) | Below the element's mean (eV) | Madelung potential of the Bader charges (V) | Of the nominal charges (V) |
| --- | --- | --- | --- | --- |
| Na1 | -51.830 | +0.29 | -4.69 | -10.09 |
| Na2 | -51.513 | -0.03 | -7.95 | -8.51 |
| Na3 | -51.300 | -0.24 | -5.01 | -14.28 |
| Na4 | -51.516 | -0.02 | -7.94 | -8.48 |
| Zn1 | -70.953 | -0.26 | -4.97 | -21.45 |
| Zn2 | -71.293 | +0.08 | -8.42 | -16.94 |
| Zn3 | -71.180 | -0.04 | -7.82 | -16.33 |
| Zn4 | -71.442 | +0.22 | -4.75 | -20.43 |
| Zn5 | -71.437 | +0.22 | -4.75 | -20.44 |
| Zn6 | -71.190 | -0.03 | -7.79 | -16.24 |
| Zn7 | -71.288 | +0.07 | -8.43 | -16.95 |
| Zn8 | -70.957 | -0.26 | -4.95 | -21.37 |
| As1 | -38.140 | +0.23 | +9.54 | +27.15 |
| As2 | -38.144 | +0.24 | +9.55 | +27.16 |
| As3 | -37.672 | -0.24 | +10.28 | +25.16 |
| As4 | -37.675 | -0.23 | +10.31 | +25.21 |
| Se1 | -59.445 | 0.00 | +8.13 | +19.60 |
| Se2 | -59.439 | 0.00 | +8.71 | +20.18 |
| Se3 | -59.449 | +0.01 | +8.73 | +20.25 |
| Se4 | -59.441 | 0.00 | +8.12 | +19.60 |

The Madelung potentials are Ewald sums over point charges at the other nuclei. A higher one binds electrons more tightly, but it leaves out the atom's own charge and the shapes of its neighbours, so it need not follow small shifts. Their energy, E = ½ Σ qV, is -3.28 eV per atom with the Bader charges and -20.37 with the nominal ones.

## Thermal expansion and heat capacity of polymorph F3-6

The phonons here are calculated in the learned interatomic potential that was used for the structure search.

A harmonic crystal doesn't expand. A real one does because its frequencies change with strain, so that straining it can lower the phonons' free energy at the cost of some elastic energy. Two routes are taken. The first expands to first order about the static structure, which gives every direction. The second finds the least of the free energy over several volumes, which also gives the bulk modulus against temperature, but it keeps the static shape of the cell at each volume. Neither includes the change of frequency that the phonons' own amplitudes bring.

### Polymorph F3-6

The structure (Cm, 20 atoms) was taken from DFT and relaxed again in the learned potential, since phonons need a structure at rest in the forces that are used. Its volume went from 21.120 to 21.363 Å³ per atom, a change of 1.1%, and the furthest that an atom moved within the cell was 0.017 Å. The conventional cell is then a = 7.107, b = 4.103 and c = 29.395 Å, with α = 90.0°, β = 94.6° and γ = 90.0°.

The force constants come from moving each of the 20 atoms of the primitive cell by ±0.02 Å along three axes, in a supercell of 420 atoms whose shortest repeat is 18.8 Å. On a mesh of 20×20×2 wave vectors, which avoids Γ, the frequencies reach 8.76 THz and average 4.34 THz. The lowest is 0.23 THz, so none is imaginary.

The mesh's modes are spread as follows, per atom of the crystal. Each mode is divided among the elements by their shares of its kinetic energy.

| Frequency (THz) | All | Na | Zn | As | Se |
| --- | --- | --- | --- | --- | --- |
| 0.00 to 0.29 | 0.0004 | 0.0000 | 0.0002 | 0.0001 | 0.0001 |
| 0.29 to 0.58 | 0.0037 | 0.0003 | 0.0016 | 0.0009 | 0.0010 |
| 0.58 to 0.88 | 0.0092 | 0.0006 | 0.0040 | 0.0022 | 0.0024 |
| 0.88 to 1.17 | 0.0205 | 0.0013 | 0.0093 | 0.0047 | 0.0053 |
| 1.17 to 1.46 | 0.1066 | 0.0050 | 0.0738 | 0.0123 | 0.0156 |
| 1.46 to 1.75 | 0.1326 | 0.0049 | 0.0724 | 0.0274 | 0.0279 |
| 1.75 to 2.04 | 0.1526 | 0.0060 | 0.0715 | 0.0413 | 0.0339 |
| 2.04 to 2.34 | 0.1855 | 0.0062 | 0.1003 | 0.0409 | 0.0381 |
| 2.34 to 2.63 | 0.1655 | 0.0056 | 0.1048 | 0.0248 | 0.0303 |
| 2.63 to 2.92 | 0.1141 | 0.0083 | 0.0591 | 0.0172 | 0.0295 |
| 2.92 to 3.21 | 0.1293 | 0.0085 | 0.0685 | 0.0183 | 0.0339 |
| 3.21 to 3.50 | 0.0201 | 0.0023 | 0.0106 | 0.0055 | 0.0018 |
| 3.50 to 3.80 | 0.1281 | 0.0923 | 0.0202 | 0.0073 | 0.0084 |
| 3.80 to 4.09 | 0.1545 | 0.0981 | 0.0166 | 0.0147 | 0.0250 |
| 4.09 to 4.38 | 0.2169 | 0.1203 | 0.0335 | 0.0167 | 0.0464 |
| 4.38 to 4.67 | 0.2454 | 0.0904 | 0.0565 | 0.0166 | 0.0819 |
| 4.67 to 4.96 | 0.2223 | 0.0528 | 0.0662 | 0.0140 | 0.0893 |
| 4.96 to 5.25 | 0.1669 | 0.0393 | 0.0629 | 0.0240 | 0.0407 |
| 5.25 to 5.55 | 0.1475 | 0.0248 | 0.0559 | 0.0164 | 0.0505 |
| 5.55 to 5.84 | 0.0744 | 0.0126 | 0.0313 | 0.0127 | 0.0178 |
| 5.84 to 6.13 | 0.0616 | 0.0067 | 0.0277 | 0.0177 | 0.0095 |
| 6.13 to 6.42 | 0.0888 | 0.0060 | 0.0399 | 0.0373 | 0.0055 |
| 6.42 to 6.71 | 0.0470 | 0.0032 | 0.0207 | 0.0195 | 0.0035 |
| 6.71 to 7.01 | 0.0156 | 0.0007 | 0.0087 | 0.0058 | 0.0004 |
| 7.01 to 7.30 | 0.0244 | 0.0005 | 0.0127 | 0.0110 | 0.0002 |
| 7.30 to 7.59 | 0.0382 | 0.0007 | 0.0189 | 0.0185 | 0.0002 |
| 7.59 to 7.88 | 0.0448 | 0.0006 | 0.0218 | 0.0221 | 0.0002 |
| 7.88 to 8.17 | 0.0985 | 0.0007 | 0.0461 | 0.0514 | 0.0002 |
| 8.17 to 8.47 | 0.0940 | 0.0008 | 0.0436 | 0.0494 | 0.0003 |
| 8.47 to 8.76 | 0.0910 | 0.0007 | 0.0407 | 0.0495 | 0.0002 |

#### Heat capacity and entropy

With x = hν/kT, a mode adds k·x²eˣ/(eˣ − 1)² to the heat capacity, k[x/(eˣ − 1) − ln(1 − e⁻ˣ)] to the entropy, and hν/2 + kT ln(1 − e⁻ˣ) to the free energy. These are averaged over the mesh, and given per atom. The mean square frequency is 22.90 THz², which corresponds to a Debye temperature of (h/k)·√(5⟨ν²⟩/3) = 296 K.

| T (K) | Free energy (meV) | Energy (meV) | Entropy (k) | Cv (k) | Cv (J/(g K)) |
| --- | --- | --- | --- | --- | --- |
| 0 | 26.93 | 26.93 | 0.0000 | 0.0000 | 0.0000 |
| 30 | 26.79 | 27.32 | 0.2049 | 0.4913 | 0.0664 |
| 40 | 26.53 | 27.87 | 0.3881 | 0.7979 | 0.1078 |
| 50 | 26.11 | 28.69 | 0.5984 | 1.0943 | 0.1479 |
| 75 | 24.21 | 31.73 | 1.1633 | 1.6958 | 0.2292 |
| 100 | 21.11 | 35.85 | 1.7097 | 2.0923 | 0.2827 |
| 125 | 16.89 | 40.65 | 2.2059 | 2.3465 | 0.3171 |
| 150 | 11.65 | 45.89 | 2.6495 | 2.5128 | 0.3396 |
| 200 | −1.45 | 57.18 | 3.4019 | 2.7043 | 0.3654 |
| 250 | −17.47 | 69.07 | 4.0170 | 2.8035 | 0.3788 |
| 300 | −35.92 | 81.28 | 4.5337 | 2.8606 | 0.3866 |
| 350 | −56.44 | 93.69 | 4.9775 | 2.8963 | 0.3914 |
| 400 | −78.74 | 106.22 | 5.3659 | 2.9199 | 0.3946 |
| 450 | −102.61 | 118.84 | 5.7108 | 2.9363 | 0.3968 |
| 500 | −127.90 | 131.52 | 6.0208 | 2.9482 | 0.3984 |
| 600 | −182.17 | 157.00 | 6.5599 | 2.9638 | 0.4005 |
| 700 | −240.72 | 182.58 | 7.0175 | 2.9733 | 0.4018 |
| 800 | −302.95 | 208.23 | 7.4150 | 2.9795 | 0.4026 |
| 900 | −368.39 | 233.93 | 7.7662 | 2.9838 | 0.4032 |
| 1000 | −436.69 | 259.65 | 8.0807 | 2.9869 | 0.4036 |

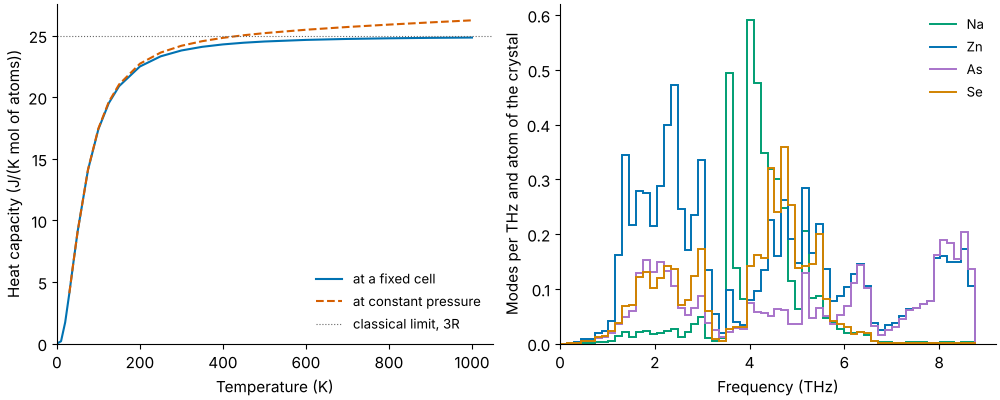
The lattice's heat capacity in F3-6 (left), and the density of the phonons from which it comes, divided among the elements by their shares of each mode's kinetic energy (right).

#### Stiffness

The cell was strained by ±0.6% in each of the six Voigt directions, with shears as engineering strains, and its atoms were relaxed each time. x, y and z are the Cartesian axes in which the conventional cell's unit vectors are a = (−1.000, 0.000, 0.000), b = (0.000, 1.000, 0.000), c = (0.081, 0.000, −0.997). Stresses are in GPa, and positive in tension.

| Strain | xx | yy | zz | yz | xz | xy | Energy (meV/atom) | Largest shift (Å) |
| --- | --- | --- | --- | --- | --- | --- | --- | --- |
| +xx | 0.708 | 0.247 | 0.098 | 0.000 | 0.025 | 0.000 | 0.286 | 0.009 |
| −xx | −0.727 | −0.259 | −0.101 | 0.000 | −0.027 | 0.000 | 0.291 | 0.009 |
| +yy | 0.249 | 0.706 | 0.098 | 0.000 | −0.025 | 0.000 | 0.286 | 0.009 |
| −yy | −0.257 | −0.729 | −0.101 | 0.000 | 0.026 | 0.000 | 0.292 | 0.009 |
| +zz | 0.096 | 0.096 | 0.335 | 0.000 | 0.000 | 0.000 | 0.136 | 0.007 |
| −zz | −0.103 | −0.103 | −0.344 | 0.000 | 0.000 | 0.000 | 0.139 | 0.007 |
| +yz | 0.000 | −0.001 | −0.002 | 0.112 | 0.000 | −0.026 | 0.047 | 0.003 |
| −yz | 0.000 | −0.001 | −0.002 | −0.112 | 0.000 | 0.026 | 0.047 | 0.003 |
| +xz | 0.025 | −0.026 | −0.002 | 0.000 | 0.112 | 0.000 | 0.047 | 0.003 |
| −xz | −0.027 | 0.026 | −0.002 | 0.000 | −0.112 | 0.000 | 0.047 | 0.003 |
| +xy | −0.002 | 0.000 | −0.001 | −0.026 | 0.000 | 0.232 | 0.095 | 0.009 |
| −xy | −0.002 | 0.000 | −0.001 | 0.026 | 0.000 | −0.232 | 0.095 | 0.009 |

Each column of the stiffness is the difference between two such stresses over 0.012. So C₁₁ = (0.708 − (−0.727))/0.012 = 119.6 GPa. Making the matrix symmetric and giving it the relaxed structure's symmetry changes no entry by more than 0.1 GPa.

| C (GPa) | xx | yy | zz | yz | xz | xy |
| --- | --- | --- | --- | --- | --- | --- |
| xx | 119.6 | 42.1 | 16.6 | 0.0 | 4.3 | 0.0 |
| yy | 42.1 | 119.6 | 16.6 | 0.0 | −4.3 | 0.0 |
| zz | 16.6 | 16.6 | 56.6 | 0.0 | 0.0 | 0.0 |
| yz | 0.0 | 0.0 | 0.0 | 18.7 | 0.0 | −4.3 |
| xz | 4.3 | −4.3 | 0.0 | 0.0 | 18.7 | 0.0 |
| xy | 0.0 | 0.0 | 0.0 | −4.3 | 0.0 | 38.7 |

Its least eigenvalue is 17.8 GPa, so it resists every strain. Its inverse is the compliance S, and one over the sum of S's upper left nine entries is the static bulk modulus under even pressure, 41.3 GPa.

#### Grüneisen parameters

The force constants were calculated again in each of the twelve strained cells. A mode with eigenvector e and angular frequency ω then has γᵢ = −⟨e|∂D/∂εᵢ|e⟩/(2ω²) = −∂ln ω/∂εᵢ, where D is the dynamical matrix, and its volume parameter is the mean of γ along x, y and z. The optical modes at Γ are these. Each tensor is given the relaxed structure's symmetry, since a supercell can have less. Modes within 0.005 THz share their mean. No separate long-range electric term is added to the phonons, so the splitting of longitudinal from transverse optical modes is missing at Γ and rough near it.

| Mode | THz | Mostly | γ xx | γ yy | γ zz | γ volume |
| --- | --- | --- | --- | --- | --- | --- |
| 4 | 0.63 | Zn 44% | 1.02 | 1.02 | 3.07 | 1.70 |
| 5 | 0.63 | Zn 44% | 1.02 | 1.02 | 3.07 | 1.70 |
| 6 | 0.68 | Zn 42% | 0.64 | 0.64 | 3.12 | 1.46 |
| 7 | 0.68 | Zn 42% | 0.64 | 0.64 | 3.12 | 1.46 |
| 8 | 1.08 | Zn 53% | 1.39 | 1.39 | 2.68 | 1.82 |
| 9 | 1.14 | Zn 48% | 1.34 | 1.34 | 4.35 | 2.34 |
| 10 | 1.14 | Zn 48% | 1.34 | 1.34 | 4.35 | 2.34 |
| 11 | 1.15 | Zn 41% | 1.39 | 1.39 | 2.22 | 1.67 |
| 12 | 1.31 | Zn 41% | −0.25 | −0.25 | 0.24 | −0.09 |
| 13 | 1.31 | Zn 41% | −0.25 | −0.25 | 0.24 | −0.09 |
| 14 | 1.63 | Zn 45% | 0.34 | 0.34 | 1.56 | 0.75 |
| 15 | 1.63 | Zn 45% | 0.34 | 0.34 | 1.56 | 0.75 |
| 16 | 1.64 | Zn 46% | 0.34 | 0.34 | 1.56 | 0.75 |
| 17 | 1.64 | Zn 46% | 0.34 | 0.34 | 1.56 | 0.75 |
| 18 | 1.67 | Zn 61% | 1.44 | 1.44 | 2.16 | 1.68 |
| 19 | 1.81 | Zn 46% | 0.45 | 0.45 | 1.76 | 0.88 |
| 20 | 1.81 | Zn 46% | 0.45 | 0.45 | 1.76 | 0.88 |
| 21 | 2.08 | Zn 81% | 0.77 | 0.77 | 1.50 | 1.01 |
| 22 | 2.30 | Zn 90% | 0.06 | 0.06 | 1.28 | 0.46 |
| 23 | 2.43 | Zn 76% | 0.04 | 0.04 | 1.36 | 0.48 |
| 24 | 2.43 | Zn 77% | 0.04 | 0.04 | 1.36 | 0.48 |
| 25 | 3.53 | Na 88% | 2.14 | 2.14 | 4.39 | 2.89 |
| 26 | 3.54 | Na 88% | 2.14 | 2.14 | 4.39 | 2.89 |
| 27 | 3.54 | Na 88% | 2.14 | 2.14 | 4.39 | 2.89 |
| 28 | 3.54 | Na 88% | 2.14 | 2.14 | 4.39 | 2.89 |
| 29 | 3.97 | Se 46% | 0.76 | 0.76 | 0.72 | 0.75 |
| 30 | 4.08 | Na 91% | 1.33 | 1.33 | 4.26 | 2.31 |
| 31 | 4.08 | Na 91% | 1.33 | 1.33 | 4.26 | 2.31 |
| 32 | 4.08 | Na 91% | 1.33 | 1.33 | 4.26 | 2.31 |
| 33 | 4.08 | Na 91% | 1.33 | 1.33 | 4.26 | 2.31 |
| 34 | 4.23 | As 45% | 0.75 | 0.75 | 0.61 | 0.70 |
| 35 | 4.37 | Se 60% | 1.07 | 1.07 | 1.08 | 1.07 |
| 36 | 4.48 | Zn 50% | 2.33 | 2.33 | 0.84 | 1.84 |
| 37 | 4.48 | Zn 51% | 2.33 | 2.33 | 0.84 | 1.84 |
| 38 | 4.48 | Zn 51% | 2.33 | 2.33 | 0.84 | 1.84 |
| 39 | 4.48 | Zn 51% | 2.33 | 2.33 | 0.84 | 1.84 |
| 40 | 4.63 | Se 58% | 1.03 | 1.03 | 0.87 | 0.98 |
| 41 | 4.76 | Zn 51% | 2.43 | 2.43 | 0.98 | 1.94 |
| 42 | 4.76 | Zn 51% | 2.43 | 2.43 | 0.98 | 1.94 |
| 43 | 4.76 | Zn 51% | 2.43 | 2.43 | 0.98 | 1.94 |
| 44 | 4.76 | Zn 51% | 2.43 | 2.43 | 0.98 | 1.94 |
| 45 | 4.94 | Na 73% | 1.69 | 1.69 | 3.21 | 2.20 |
| 46 | 6.02 | Na 55% | 1.01 | 1.01 | 1.22 | 1.08 |
| 47 | 6.14 | Na 69% | 1.29 | 1.29 | 1.52 | 1.37 |
| 48 | 6.20 | Na 83% | 1.24 | 1.24 | 1.68 | 1.39 |
| 49 | 6.56 | Zn 64% | 0.47 | 0.47 | 0.99 | 0.64 |
| 50 | 6.64 | Na 47% | 0.74 | 0.74 | 1.71 | 1.06 |
| 51 | 7.03 | Zn 59% | 0.43 | 0.43 | 1.28 | 0.72 |
| 52 | 7.04 | Zn 45% | 0.48 | 0.48 | 1.38 | 0.78 |
| 53 | 7.98 | Zn 53% | 1.84 | 1.84 | −0.30 | 1.13 |
| 54 | 7.99 | Zn 53% | 1.84 | 1.84 | −0.30 | 1.13 |
| 55 | 7.99 | Zn 52% | 1.84 | 1.84 | −0.30 | 1.13 |
| 56 | 7.99 | Zn 52% | 1.84 | 1.84 | −0.30 | 1.13 |
| 57 | 8.46 | Zn 52% | 2.06 | 2.06 | −0.09 | 1.34 |
| 58 | 8.47 | Zn 52% | 2.06 | 2.06 | −0.09 | 1.34 |
| 59 | 8.47 | Zn 52% | 2.04 | 2.04 | −0.10 | 1.33 |
| 60 | 8.47 | Zn 52% | 2.04 | 2.04 | −0.10 | 1.33 |

Over the whole mesh, with the branches numbered by frequency at each wave vector:

| Branch | Range (THz) | Mean γ | Its standard deviation | Heat capacity at 300 K (k) | Mostly |
| --- | --- | --- | --- | --- | --- |
| 1 | 0.23 to 1.41 | 0.42 | 0.25 | 0.997 | Zn 75% |
| 2 | 0.27 to 1.58 | 0.52 | 0.20 | 0.996 | Zn 73% |
| 3 | 0.40 to 2.05 | −0.42 | 0.58 | 0.995 | Zn 50% |
| 4 | 0.51 to 2.09 | −0.04 | 0.37 | 0.994 | Zn 45% |
| 5 | 0.55 to 2.20 | 0.17 | 0.47 | 0.993 | Zn 46% |
| 6 | 0.80 to 2.27 | 0.29 | 0.46 | 0.993 | Zn 47% |
| 7 | 0.85 to 2.40 | 0.21 | 0.51 | 0.992 | Zn 56% |
| 8 | 0.91 to 2.41 | 0.29 | 0.51 | 0.992 | Zn 55% |
| 9 | 1.06 to 2.47 | 0.37 | 0.43 | 0.991 | Zn 53% |
| 10 | 1.10 to 2.49 | 0.46 | 0.42 | 0.991 | Zn 53% |
| 11 | 1.31 to 2.61 | 0.17 | 0.40 | 0.989 | Zn 60% |
| 12 | 1.36 to 2.64 | 0.21 | 0.41 | 0.989 | Zn 60% |
| 13 | 1.40 to 2.81 | 0.30 | 0.28 | 0.988 | Zn 52% |
| 14 | 1.56 to 2.88 | 0.23 | 0.28 | 0.987 | Zn 53% |
| 15 | 1.58 to 3.05 | 0.22 | 0.29 | 0.986 | Zn 58% |
| 16 | 1.64 to 3.05 | 0.24 | 0.37 | 0.986 | Zn 58% |
| 17 | 1.70 to 3.07 | 0.30 | 0.26 | 0.984 | Zn 51% |
| 18 | 1.71 to 3.10 | 0.24 | 0.28 | 0.983 | Zn 55% |
| 19 | 1.81 to 3.25 | 0.32 | 0.28 | 0.982 | Zn 51% |
| 20 | 1.81 to 3.27 | 0.16 | 0.38 | 0.982 | Zn 57% |
| 21 | 2.13 to 4.08 | 1.94 | 0.51 | 0.975 | Na 62% |
| 22 | 2.28 to 4.09 | 1.98 | 0.50 | 0.974 | Na 62% |
| 23 | 2.40 to 4.15 | 1.63 | 0.52 | 0.970 | Na 57% |
| 24 | 2.43 to 4.16 | 1.70 | 0.37 | 0.969 | Na 54% |
| 25 | 3.53 to 4.21 | 1.81 | 0.50 | 0.967 | Na 66% |
| 26 | 3.53 to 4.24 | 1.83 | 0.44 | 0.967 | Na 62% |
| 27 | 3.54 to 4.34 | 1.69 | 0.32 | 0.965 | Na 56% |
| 28 | 3.54 to 4.39 | 1.80 | 0.32 | 0.965 | Na 61% |
| 29 | 3.95 to 4.52 | 1.80 | 0.37 | 0.963 | Na 55% |
| 30 | 3.99 to 4.53 | 1.82 | 0.32 | 0.962 | Na 53% |
| 31 | 4.06 to 4.58 | 2.03 | 0.24 | 0.961 | Na 64% |
| 32 | 4.07 to 4.64 | 1.79 | 0.26 | 0.960 | Na 50% |
| 33 | 4.08 to 4.85 | 1.87 | 0.22 | 0.959 | Se 38% |
| 34 | 4.20 to 4.85 | 1.76 | 0.26 | 0.957 | Se 40% |
| 35 | 4.35 to 4.89 | 1.80 | 0.20 | 0.956 | Se 39% |
| 36 | 4.45 to 4.90 | 1.83 | 0.14 | 0.955 | Se 41% |
| 37 | 4.48 to 5.01 | 1.87 | 0.22 | 0.954 | Se 38% |
| 38 | 4.49 to 5.03 | 1.86 | 0.24 | 0.953 | Se 36% |
| 39 | 4.51 to 5.05 | 1.90 | 0.27 | 0.952 | Se 39% |
| 40 | 4.62 to 5.08 | 1.88 | 0.32 | 0.951 | Se 44% |
| 41 | 4.74 to 5.19 | 1.62 | 0.43 | 0.949 | Zn 35% |
| 42 | 4.76 to 5.23 | 1.59 | 0.34 | 0.948 | Zn 33% |
| 43 | 4.78 to 5.27 | 1.51 | 0.25 | 0.945 | Zn 37% |
| 44 | 4.79 to 5.41 | 1.60 | 0.20 | 0.943 | Zn 34% |
| 45 | 5.06 to 5.53 | 1.43 | 0.20 | 0.940 | Zn 38% |
| 46 | 5.29 to 5.98 | 1.32 | 0.15 | 0.938 | Zn 35% |
| 47 | 5.31 to 6.00 | 1.25 | 0.19 | 0.936 | Zn 41% |
| 48 | 5.32 to 6.14 | 1.21 | 0.20 | 0.934 | Zn 41% |
| 49 | 5.76 to 6.53 | 1.03 | 0.18 | 0.925 | Zn 49% |
| 50 | 5.82 to 6.65 | 1.00 | 0.16 | 0.923 | Zn 44% |
| 51 | 6.15 to 7.01 | 0.93 | 0.16 | 0.917 | Zn 46% |
| 52 | 6.20 to 7.08 | 0.90 | 0.16 | 0.915 | As 45% |
| 53 | 6.69 to 7.98 | 1.19 | 0.03 | 0.886 | Zn 50% |
| 54 | 6.74 to 7.99 | 1.18 | 0.04 | 0.885 | Zn 51% |
| 55 | 6.76 to 8.21 | 1.23 | 0.16 | 0.880 | As 50% |
| 56 | 6.78 to 8.37 | 1.25 | 0.15 | 0.878 | Zn 50% |
| 57 | 7.97 to 8.46 | 1.26 | 0.09 | 0.868 | As 54% |
| 58 | 8.01 to 8.47 | 1.25 | 0.12 | 0.867 | As 54% |
| 59 | 8.41 to 8.72 | 1.38 | 0.10 | 0.858 | As 55% |
| 60 | 8.44 to 8.76 | 1.36 | 0.12 | 0.856 | As 54% |

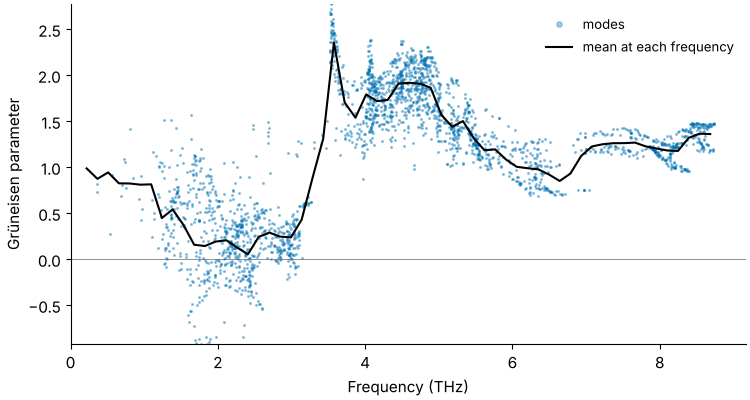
The volume Grüneisen parameters of 2,500 modes of F3-6 picked at random from the mesh, of which 22 lie outside the plot. A positive one softens as the crystal swells. Modes with a negative one hold 8.9% of the heat capacity at 300 K.

#### Expansion to first order

Warming at a fixed cell builds up a thermal pressure, positive in compression, whose slope with temperature is Σ c·γᵢ/V over the modes, where c is a mode's heat capacity. Letting the cell yield turns that into α = S·Σ c·γ/V. At 300 K, Cv = 2.8606 k per atom and V = 21.363 Å³ per atom, so Cv/V = 1.8488 MPa/K.

| Direction | γ, weighted by heat capacity | Thermal pressure's slope (MPa/K) | α (10⁻⁶/K) |
| --- | --- | --- | --- |
| xx | 1.111 | 2.055 | 9.65 |
| yy | 1.111 | 2.055 | 9.65 |
| zz | 1.083 | 2.002 | 29.70 |
| yz | 0.000 | 0.000 | 0.00 |
| xz | 0.000 | 0.000 | −0.01 |
| xy | 0.000 | 0.000 | 0.00 |

The first three add up to a volume coefficient of 49.0×10⁻⁶/K, and the shears are engineering strains. The tensor's principal values are 9.7, 9.7, 29.7×10⁻⁶/K. Zero-point motion alone swells the static cell by 0.57% in volume. The heat capacity at constant pressure adds T·V·α·C·α, which is 0.0460 k per atom at 300 K.

| T (K) | γ = αBV/Cv | α along a (10⁻⁶/K) | along b | along c | α volume | Volume over the static one (%) | Cp (J/(K mol of atoms)) |
| --- | --- | --- | --- | --- | --- | --- | --- |
| 30 | 0.591 | 0.26 | 0.26 | 4.01 | 4.54 | 0.577 | 4.085 |
| 40 | 0.742 | 0.86 | 0.86 | 7.50 | 9.27 | 0.583 | 6.636 |
| 50 | 0.859 | 1.72 | 1.72 | 11.23 | 14.73 | 0.595 | 9.104 |
| 75 | 1.004 | 3.99 | 3.99 | 18.61 | 26.68 | 0.648 | 14.129 |
| 100 | 1.054 | 5.75 | 5.75 | 22.91 | 34.53 | 0.725 | 17.460 |
| 125 | 1.073 | 6.98 | 6.98 | 25.36 | 39.44 | 0.818 | 19.613 |
| 150 | 1.082 | 7.82 | 7.82 | 26.83 | 42.59 | 0.921 | 21.038 |
| 200 | 1.090 | 8.81 | 8.81 | 28.40 | 46.15 | 1.144 | 22.711 |
| 250 | 1.092 | 9.34 | 9.34 | 29.15 | 47.97 | 1.380 | 23.615 |
| 300 | 1.094 | 9.65 | 9.65 | 29.57 | 49.00 | 1.622 | 24.167 |
| 350 | 1.094 | 9.85 | 9.85 | 29.83 | 49.65 | 1.869 | 24.539 |
| 400 | 1.095 | 9.97 | 9.97 | 29.99 | 50.07 | 2.118 | 24.810 |
| 450 | 1.095 | 10.06 | 10.06 | 30.11 | 50.37 | 2.370 | 25.021 |
| 500 | 1.095 | 10.13 | 10.13 | 30.19 | 50.58 | 2.622 | 25.192 |
| 600 | 1.096 | 10.22 | 10.22 | 30.30 | 50.86 | 3.129 | 25.467 |
| 700 | 1.096 | 10.27 | 10.27 | 30.36 | 51.03 | 3.639 | 25.690 |
| 800 | 1.096 | 10.30 | 10.30 | 30.40 | 51.14 | 4.150 | 25.885 |
| 900 | 1.096 | 10.33 | 10.33 | 30.43 | 51.22 | 4.662 | 26.063 |
| 1000 | 1.096 | 10.34 | 10.34 | 30.45 | 51.27 | 5.174 | 26.231 |

Under 30 K the mesh is too coarse for the few modes that count.

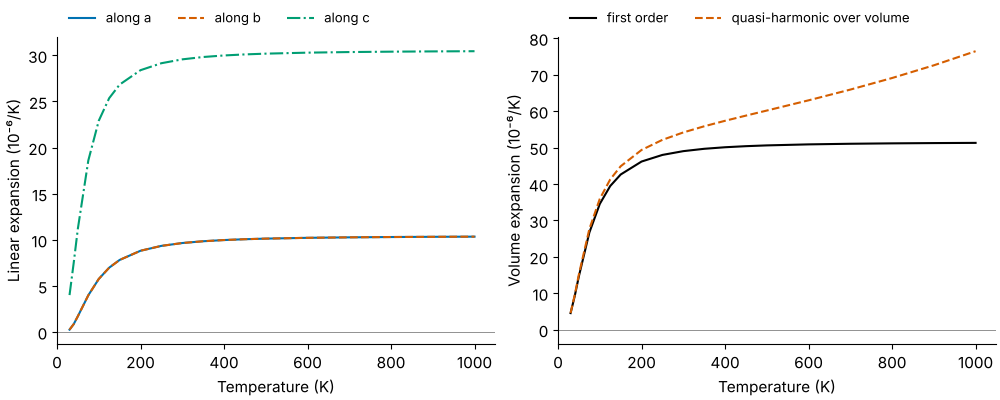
The coefficients of thermal expansion of F3-6, along the conventional cell's axes to first order (left) and of its volume (right). The quasi-harmonic curve ends where its least free energy leaves the volumes in the fit, or at 1,000 K.

#### The quasi-harmonic approximation over volume

At each of these volumes the cell's shape and the atoms were relaxed in the static potential, and the phonons were calculated again. Energies are in meV per atom, the static one being measured from the static minimum.

| Change (%) | Volume (Å³/atom) | Static energy | Static pressure (GPa) | Lowest mode (THz) | Mean (THz) | Phonons' free energy at 0 K | 300 K | 600 K | 900 K | In the fit |
| --- | --- | --- | --- | --- | --- | --- | --- | --- | --- | --- |
| −3.5 | 20.615 | 3.59 | 1.586 | 0.24 | 4.525 | 28.07 | −32.77 | −176.10 | −359.34 | yes |
| −2.0 | 20.935 | 1.14 | 0.871 | 0.24 | 4.444 | 27.57 | −34.13 | −178.71 | −363.23 | yes |
| −1.0 | 21.149 | 0.28 | 0.424 | 0.23 | 4.392 | 27.25 | −35.02 | −180.42 | −365.78 | yes |
| 0.0 | 21.363 | 0.00 | 0.000 | 0.23 | 4.341 | 26.93 | −35.92 | −182.17 | −368.39 | yes |
| 1.0 | 21.576 | 0.27 | −0.402 | 0.23 | 4.291 | 26.62 | −36.80 | −183.85 | −370.89 | yes |
| 2.0 | 21.790 | 1.06 | −0.785 | 0.23 | 4.241 | 26.31 | −37.68 | −185.57 | −373.44 | yes |
| 3.5 | 22.110 | 3.18 | −1.326 | 0.23 | 4.169 | 25.86 | −38.98 | −188.08 | −377.18 | yes |
| 5.0 | 22.431 | 6.35 | −1.833 | 0.22 | 4.096 | 25.41 | −40.33 | −190.70 | −381.09 | yes |
| 7.0 | 22.858 | 12.08 | −2.463 | 0.22 | 3.994 | 24.78 | −42.39 | −194.69 | −387.04 | yes |
| 9.5 | 23.392 | 21.89 | −3.432 | 3.24i | 3.764 | 23.59 | −43.67 | −194.91 | −385.43 | no |

Modes that are imaginary or under 0.1 THz are left out of the sums, and take their entropy with them. So the fit uses the longest run of volumes round the static one in which a real lowest mode keeps a third of its frequency, the share that is left out changes by under 0.05%, the cell relaxed, and the results lie on smooth curves.

The static energy is fitted by a third-order Birch–Murnaghan curve, which gives the calculated pressures within 0.01 GPa, and the phonons' free energy by a parabola, which misses it at 300 K by at most 0.095 meV per atom. Their sum F is least at the equilibrium volume. There B = V·∂²F/∂V², α = (∂s/∂V)/B with s the entropy, and Cp = Cv + T·V·B·α².

| T (K) | Volume (Å³/atom) | B (GPa) | α volume (10⁻⁶/K) | The same to first order | Cp (J/(K mol of atoms)) |
| --- | --- | --- | --- | --- | --- |
| 0 | 21.4874 | 40.6 | 0.0 | 0.0 | 0.000 |
| 50 | 21.4924 | 40.5 | 15.2 | 14.7 | 9.188 |
| 75 | 21.5042 | 40.3 | 27.6 | 26.7 | 14.229 |
| 100 | 21.5210 | 40.1 | 35.9 | 34.5 | 17.557 |
| 125 | 21.5423 | 39.9 | 41.3 | 39.4 | 19.704 |
| 150 | 21.5653 | 39.6 | 44.9 | 42.6 | 21.123 |
| 200 | 21.6164 | 39.1 | 49.3 | 46.1 | 22.792 |
| 250 | 21.6713 | 38.6 | 52.1 | 48.0 | 23.701 |
| 300 | 21.7291 | 38.0 | 54.1 | 49.0 | 24.264 |
| 350 | 21.7891 | 37.5 | 55.8 | 49.6 | 24.654 |
| 400 | 21.8508 | 36.9 | 57.3 | 50.1 | 24.949 |
| 450 | 21.9141 | 36.3 | 58.8 | 50.4 | 25.189 |
| 500 | 21.9792 | 35.8 | 60.1 | 50.6 | 25.396 |
| 600 | 22.1149 | 34.6 | 63.0 | 50.9 | 25.761 |
| 700 | 22.2579 | 33.4 | 65.9 | 51.0 | 26.103 |
| 800 | 22.4087 | 32.2 | 69.1 | 51.1 | 26.449 |
| 900 | 22.5680 | 30.9 | 72.6 | 51.2 | 26.818 |
| 1000 | 22.7368 | 29.7 | 76.4 | 51.3 | 27.222 |

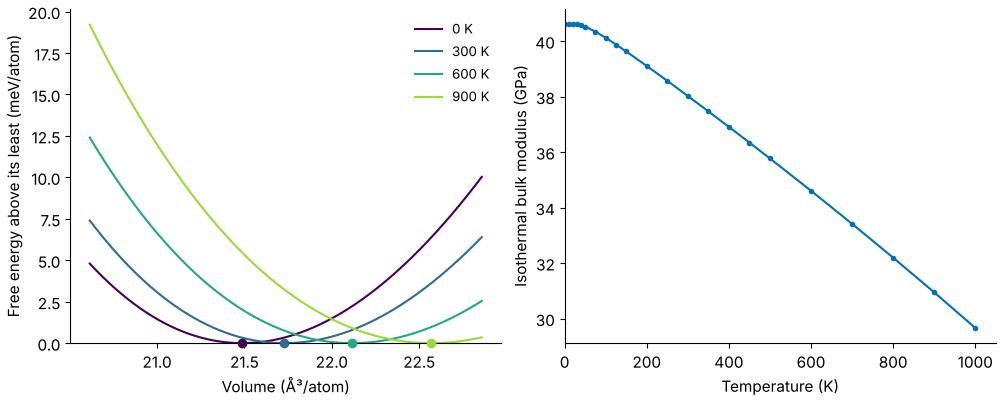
The fitted quasi-harmonic free energy of F3-6 against volume, each curve measured from its own lowest value, with a dot on each minimum that lies inside the range (left). The bulk modulus is the curvature at the minimum (right).

#### Error bars

The first-order calculation was repeated with a supercell of 240 atoms, a mesh of 14×14×2 and strains of ±1.0%. Its lowest mode is 0.31 THz. At 300 K the two runs give the following.

| Run | α along a (10⁻⁶/K) | along b | along c | α volume | γ = αBV/Cv | Static B (GPa) | Cp (J/(K mol of atoms)) | Entropy (J/(K mol of atoms)) |
| --- | --- | --- | --- | --- | --- | --- | --- | --- |
| Main | 9.65 | 9.65 | 29.57 | 49.00 | 1.09 | 41.27 | 24.17 | 37.70 |
| Repeated | 9.81 | 9.81 | 29.04 | 48.79 | 1.09 | 41.32 | 24.17 | 37.66 |

The fit over volume was repeated without an outer volume.

| Fit | B (GPa) | α volume (10⁻⁶/K) |
| --- | --- | --- |
| All volumes | 38.02 | 54.14 |
| Without the smallest | 37.56 | 54.27 |
| Without the largest | 38.90 | 51.71 |

The potential was tested against r²SCAN+rVV10 in a cell of 20 atoms of F3-6, at rest and with every atom moved at random by about 0.06 Å along each axis, one way and then the opposite way. The part of the forces that changes sign is harmonic, and the part that keeps its sign is anharmonic.

| Part | DFT's rms force (eV/Å) | The potential's over DFT's, by least squares | Rms miss |
| --- | --- | --- | --- |
| Harmonic | 0.5298 | 1.05 | 5% |
| Anharmonic | 0.1634 | 1.01 | 3% |

Scaling each set of constants to match DFT gives a further row. The expansion goes as the cubic constants over the square of the harmonic ones, γ as their plain ratio, B as the harmonic ones, and the entropy as −1.5R times their logarithm.

| Value | Source | Arithmetic | Change |
| --- | --- | --- | --- |
| Volume expansion, first order (10⁻⁶/K) | supercell, mesh and strain | 48.79 − 49.00 | −0.21 |
| Volume expansion, first order (10⁻⁶/K) | the two theories | 54.14 − 49.00 | 5.14 |
| Volume expansion, first order (10⁻⁶/K) | the overall force ratio to DFT | 49.00 × (1.05²/1.01 − 1) | 4.49 |
| Volume expansion, quasi-harmonic over volume (10⁻⁶/K) | the two theories | 49.00 − 54.14 | −5.14 |
| Volume expansion, quasi-harmonic over volume (10⁻⁶/K) | the fit's range | 51.71 − 54.14 | −2.43 |
| Volume expansion, quasi-harmonic over volume (10⁻⁶/K) | the overall force ratio to DFT | 54.14 × (1.05²/1.01 − 1) | 4.96 |
| Grüneisen parameter, αBV/Cv | supercell, mesh and strain | 1.09 − 1.09 | 0.00 |
| Grüneisen parameter, αBV/Cv | the two theories | 5.14 × 0.0223, which is BV/Cv in 10⁶ K | 0.11 |
| Grüneisen parameter, αBV/Cv | the overall force ratio to DFT | 1.09 × (1.05/1.01 − 1) | 0.04 |
| Cp (J/(K mol of atoms)) | supercell, mesh and strain | 24.17 − 24.17 | 0.00 |
| Cp (J/(K mol of atoms)) | the expansion's bar | 2 × 6.83/49.00 × 0.38, which is Cp − Cv | 0.11 |
| Vibrational entropy (J/(K mol of atoms)) | supercell, mesh and strain | 37.66 − 37.70 | −0.04 |
| Vibrational entropy (J/(K mol of atoms)) | the overall force ratio to DFT | 1.5R × ln 1.05 | 0.61 |
| Static bulk modulus (GPa) | supercell, mesh and strain | 41.32 − 41.27 | 0.05 |
| Static bulk modulus (GPa) | the overall force ratio to DFT | 41.27 × (1/1.05 − 1) | −1.97 |
| Bulk modulus, quasi-harmonic over volume (GPa) | the fit's range | 38.90 − 38.02 | 0.88 |
| Bulk modulus, quasi-harmonic over volume (GPa) | the overall force ratio to DFT | 38.02 × (1/1.05 − 1) | −1.81 |

A value's bar is the root of the sum of the squares of its changes, and at least one in the last place that is printed.

### The polymorph's values

| At 300 K | Value | Error bar | The bar covers |
| --- | --- | --- | --- |
| Volume expansion, first order (10⁻⁶/K) | 49.0 | ±6.8 | supercell, mesh and strain; the two theories; the overall force ratio to DFT |
| Volume expansion, quasi-harmonic over volume (10⁻⁶/K) | 54.1 | ±7.5 | the two theories; the fit's range; the overall force ratio to DFT |
| Grüneisen parameter, αBV/Cv | 1.09 | ±0.12 | supercell, mesh and strain; the two theories; the overall force ratio to DFT |
| Cp (J/(K mol of atoms)) | 24.17 | ±0.11 | supercell, mesh and strain; the expansion's bar |
| Vibrational entropy (J/(K mol of atoms)) | 37.70 | ±0.61 | supercell, mesh and strain; the overall force ratio to DFT |
| Static bulk modulus (GPa) | 41.3 | ±2.0 | supercell, mesh and strain; the overall force ratio to DFT |
| Bulk modulus, quasi-harmonic over volume (GPa) | 38.0 | ±2.0 | the fit's range; the overall force ratio to DFT |
| Cp (J/(g K)) | 0.393 | ±0.002 | supercell, mesh and strain; the expansion's bar |
| Debye temperature of the hot limit, from the mean square frequency (K) | 296 | not calculated | nothing |

The linear expansion of F3-6 at 300 K, to first order and in 10⁻⁶/K, is:

| Run | Along a | Along b | Along c | Least principal value | Middle | Greatest |
| --- | --- | --- | --- | --- | --- | --- |
| Main | 9.7 | 9.7 | 29.6 | 9.7 | 9.7 | 29.7 |
| Repeated with other settings | 9.8 | 9.8 | 29.0 | 9.8 | 9.8 | 29.2 |

As a test, six supercells were drawn from the harmonic phonons' own distribution of displacements, with zero-point motion. This is the rms force that the harmonic constants miss in them, as a share of the whole, at the first of 100, 300 and 600 K where it passes 40%. A large share need not shift an element's mean frequency much.

| T (K) | All atoms of F3-6 | Na | Zn | As | Se |
| --- | --- | --- | --- | --- | --- |
| 600 | 38% | 39% | 39% | 32% | 43% |

No bar covers anharmonicity beyond the quasi-harmonic level or the functional's error. The test against DFT enters only as overall ratios of the forces in a fixed cell, and strains nothing, so the potential's error can be far over these bars, most of all in the bulk modulus. For Se in F3-6 43% of the rms force isn't harmonic at 600 K, so that element's motion is rough from there. No separate long-range electric term is added to the phonons, so the splitting of longitudinal from transverse optical modes is missing at Γ and rough near it. Values above room temperature assume that the phase survives.

## Thermal conductivity of the lattice of polymorph F3-6

The phonons here are calculated in the learned interatomic potential that was used for the structure search.

Phonons carry heat in two ways. Each mode travels as a particle until it is scattered, which gives κ = Σ c·v·v·τ/V from its heat capacity c, group velocity v and lifetime τ. Where branches lie closer together than their widths, heat also passes between them like a wave. That second part, the coherence, comes from the terms of the Green–Kubo formula that join two different branches at one wave vector, each weighted by a Lorentzian of their difference in frequency with the sum of their widths. It is negligible in simple crystals, but its share grows with temperature, and it can dominate in large or soft cells. Both need the modes' widths, and so the cubic part of the energy.

### Polymorph F3-6

The structure (20 atoms in the primitive cell) is at rest in the potential, and its harmonic constants come from a supercell of 420 atoms.

#### How anharmonic it is

Six supercells were drawn at each temperature from the harmonic phonons' own distribution of displacements, with zero-point motion and without modes under 0.3 THz. The measure is the rms of the force that the harmonic constants miss, over the rms of the whole force. Perturbation theory is taken here to be rough where that passes 0.4.

| T (K) | All atoms | Na | Zn | As | Se |
| --- | --- | --- | --- | --- | --- |
| 100 | 0.169 | 0.172 | 0.177 | 0.152 | 0.185 |
| 300 | 0.273 | 0.297 | 0.286 | 0.232 | 0.305 |
| 600 | 0.379 | 0.392 | 0.388 | 0.323 | 0.432 |

#### Third-order force constants

Each atom of the primitive cell was moved by ±0.03 Å along each axis, together with each atom within 6.40 Å of it, in a supercell of 240 atoms. That took 35,712 supercells. From the force F on a third atom, Φ = −[F(+,+) − F(+,−) − F(−,+) + F(−,−)]/(4h²), where h is the step. The constants were kept for the 25,640 ordered sets of three atoms, the first in the primitive cell, that all lie within that range of one another. They should not depend on the order of the three, and averaging over the orders changed them by 1.06%. They should also sum to zero over any one atom, since moving the whole crystal costs nothing. The cut-off breaks that rule slightly, and restoring it changed them by 0.95%.

#### Widths

A mode decays into two others, or merges with one, at a rate given by the golden rule, and its width is that rate over 2π. The sum runs over a mesh of 432 wave vectors, of which 49 are distinct, with tetrahedra for the conservation of energy. Natural isotopes add a width that doesn't depend on temperature. Widths here are full widths in THz, and a lifetime is τ = 1/(2π × width). These are the optical modes at Γ. The rule fails for a mode that is wider than its frequency, and overstates the isotopes' width in a flat branch. Modes within 0.005 THz, as those are that symmetry makes equal, share their mean width. No separate long-range electric term is added to the phonons, so the splitting of longitudinal from transverse optical modes is missing at Γ and rough near it.

| Mode | THz | Width at 100 K | 300 K | 600 K | From isotopes | Lifetime at 300 K (ps) |
| --- | --- | --- | --- | --- | --- | --- |
| 4 | 0.63 | 0.0046 | 0.0178 | 0.0365 | 0.0000 | 8.95 |
| 5 | 0.63 | 0.0046 | 0.0178 | 0.0365 | 0.0000 | 8.95 |
| 6 | 0.68 | 0.0030 | 0.0116 | 0.0239 | 0.0000 | 13.7 |
| 7 | 0.68 | 0.0030 | 0.0116 | 0.0239 | 0.0000 | 13.7 |
| 8 | 1.08 | 0.0038 | 0.0147 | 0.0301 | 0.0000 | 10.8 |
| 9 | 1.14 | 0.0222 | 0.0893 | 0.1840 | 0.0000 | 1.78 |
| 10 | 1.14 | 0.0222 | 0.0893 | 0.1840 | 0.0000 | 1.78 |
| 11 | 1.15 | 0.0026 | 0.0104 | 0.0214 | 0.0001 | 15.2 |
| 12 | 1.31 | 0.0020 | 0.0073 | 0.0149 | 0.0001 | 21.7 |
| 13 | 1.31 | 0.0020 | 0.0073 | 0.0149 | 0.0001 | 21.7 |
| 14 | 1.64 | 0.0069 | 0.0270 | 0.0555 | 0.0002 | 5.85 |
| 15 | 1.64 | 0.0069 | 0.0270 | 0.0555 | 0.0002 | 5.85 |
| 16 | 1.64 | 0.0069 | 0.0270 | 0.0555 | 0.0002 | 5.85 |
| 17 | 1.64 | 0.0069 | 0.0270 | 0.0555 | 0.0002 | 5.85 |
| 18 | 1.67 | 0.0042 | 0.0155 | 0.0317 | 0.0005 | 9.95 |
| 19 | 1.81 | 0.0080 | 0.0312 | 0.0640 | 0.0004 | 5.04 |
| 20 | 1.81 | 0.0080 | 0.0312 | 0.0640 | 0.0004 | 5.04 |
| 21 | 2.08 | 0.0205 | 0.0742 | 0.1512 | 0.0007 | 2.13 |
| 22 | 2.30 | 0.0307 | 0.1074 | 0.2183 | 0.0027 | 1.45 |
| 23 | 2.43 | 0.0261 | 0.0891 | 0.1807 | 0.0034 | 1.72 |
| 24 | 2.43 | 0.0261 | 0.0891 | 0.1807 | 0.0034 | 1.72 |
| 25 | 3.54 | 0.0319 | 0.1057 | 0.2137 | 0.0005 | 1.50 |
| 26 | 3.54 | 0.0319 | 0.1057 | 0.2137 | 0.0005 | 1.50 |
| 27 | 3.54 | 0.0319 | 0.1057 | 0.2137 | 0.0005 | 1.50 |
| 28 | 3.54 | 0.0319 | 0.1057 | 0.2137 | 0.0005 | 1.50 |
| 29 | 3.97 | 0.0103 | 0.0338 | 0.0682 | 0.0026 | 4.38 |
| 30 | 4.08 | 0.0518 | 0.1741 | 0.3529 | 0.0001 | 0.913 |
| 31 | 4.08 | 0.0518 | 0.1741 | 0.3529 | 0.0001 | 0.913 |
| 32 | 4.08 | 0.0518 | 0.1741 | 0.3529 | 0.0001 | 0.913 |
| 33 | 4.08 | 0.0518 | 0.1741 | 0.3529 | 0.0001 | 0.913 |
| 34 | 4.23 | 0.0114 | 0.0355 | 0.0713 | 0.0025 | 4.19 |
| 35 | 4.37 | 0.0156 | 0.0462 | 0.0923 | 0.0059 | 3.06 |
| 36 | 4.48 | 0.0468 | 0.1438 | 0.2885 | 0.0211 | 0.966 |
| 37 | 4.48 | 0.0468 | 0.1438 | 0.2885 | 0.0211 | 0.966 |
| 38 | 4.48 | 0.0468 | 0.1438 | 0.2885 | 0.0211 | 0.966 |
| 39 | 4.48 | 0.0468 | 0.1438 | 0.2885 | 0.0211 | 0.966 |
| 40 | 4.63 | 0.0142 | 0.0421 | 0.0843 | 0.0039 | 3.46 |
| 41 | 4.76 | 0.0269 | 0.0763 | 0.1519 | 0.0218 | 1.62 |
| 42 | 4.76 | 0.0269 | 0.0763 | 0.1519 | 0.0218 | 1.62 |
| 43 | 4.76 | 0.0269 | 0.0763 | 0.1519 | 0.0218 | 1.62 |
| 44 | 4.76 | 0.0269 | 0.0763 | 0.1519 | 0.0218 | 1.62 |
| 45 | 4.94 | 0.0933 | 0.2623 | 0.5212 | 0.0003 | 0.606 |
| 46 | 6.02 | 0.0843 | 0.2272 | 0.4494 | 0.0049 | 0.686 |
| 47 | 6.14 | 0.1630 | 0.4384 | 0.8670 | 0.0006 | 0.363 |
| 48 | 6.20 | 0.1180 | 0.3146 | 0.6215 | 0.0001 | 0.506 |
| 49 | 6.56 | 0.0446 | 0.1193 | 0.2357 | 0.0011 | 1.32 |
| 50 | 6.64 | 0.1073 | 0.2834 | 0.5592 | 0.0006 | 0.560 |
| 51 | 7.03 | 0.1014 | 0.2647 | 0.5217 | 0.0019 | 0.597 |
| 52 | 7.04 | 0.1005 | 0.2619 | 0.5159 | 0.0011 | 0.605 |
| 53 | 7.99 | 0.0318 | 0.0784 | 0.1534 | 0.0301 | 1.47 |
| 54 | 7.99 | 0.0318 | 0.0784 | 0.1534 | 0.0301 | 1.47 |
| 55 | 7.99 | 0.0318 | 0.0784 | 0.1534 | 0.0301 | 1.47 |
| 56 | 7.99 | 0.0318 | 0.0784 | 0.1534 | 0.0301 | 1.47 |
| 57 | 8.46 | 0.0341 | 0.0829 | 0.1619 | 0.0242 | 1.48 |
| 58 | 8.46 | 0.0341 | 0.0829 | 0.1619 | 0.0242 | 1.48 |
| 59 | 8.47 | 0.0555 | 0.1335 | 0.2603 | 0.0213 | 1.03 |
| 60 | 8.47 | 0.0555 | 0.1335 | 0.2603 | 0.0213 | 1.03 |

Over the whole mesh at 300 K, with the branches numbered by frequency and the means weighted by heat capacity:

| Branch | Mean THz | Heat capacity (kJ/(m³ K)) | Mean speed (km/s) | Mean width (THz) | Particle conductivity (mW/(m K)) |
| --- | --- | --- | --- | --- | --- |
| 1 | 1.24 | 32.1 | 0.540 | 0.0412 | 97.0 |
| 2 | 1.37 | 32.1 | 0.601 | 0.0442 | 109.0 |
| 3 | 1.57 | 32.1 | 0.786 | 0.0247 | 132.5 |
| 4 | 1.64 | 32.1 | 0.987 | 0.0283 | 111.4 |
| 5 | 1.73 | 32.1 | 1.053 | 0.0290 | 104.1 |
| 6 | 1.80 | 32.1 | 1.046 | 0.0302 | 115.3 |
| 7 | 1.90 | 32.1 | 1.180 | 0.0339 | 148.0 |
| 8 | 1.95 | 32.0 | 1.100 | 0.0375 | 103.8 |
| 9 | 2.03 | 32.0 | 1.114 | 0.0355 | 87.8 |
| 10 | 2.08 | 32.0 | 0.960 | 0.0378 | 76.7 |
| 11 | 2.21 | 32.0 | 0.867 | 0.0437 | 63.0 |
| 12 | 2.25 | 32.0 | 0.904 | 0.0468 | 66.3 |
| 13 | 2.39 | 31.9 | 1.028 | 0.0461 | 63.5 |
| 14 | 2.45 | 31.9 | 1.022 | 0.0534 | 62.9 |
| 15 | 2.53 | 31.9 | 1.061 | 0.0482 | 54.5 |
| 16 | 2.57 | 31.9 | 0.973 | 0.0504 | 58.1 |
| 17 | 2.73 | 31.8 | 0.862 | 0.0558 | 39.9 |
| 18 | 2.78 | 31.8 | 0.907 | 0.0574 | 46.1 |
| 19 | 2.86 | 31.7 | 0.893 | 0.0566 | 44.3 |
| 20 | 2.90 | 31.7 | 0.839 | 0.0514 | 44.4 |
| 21 | 3.46 | 31.5 | 0.915 | 0.1046 | 45.6 |
| 22 | 3.47 | 31.5 | 0.859 | 0.1134 | 24.7 |
| 23 | 3.77 | 31.3 | 0.909 | 0.1222 | 58.8 |
| 24 | 3.80 | 31.3 | 0.936 | 0.1366 | 26.6 |
| 25 | 3.94 | 31.3 | 0.645 | 0.1224 | 20.3 |
| 26 | 3.98 | 31.2 | 0.684 | 0.1166 | 20.2 |
| 27 | 4.06 | 31.2 | 0.583 | 0.1261 | 8.5 |
| 28 | 4.11 | 31.2 | 0.663 | 0.1213 | 24.5 |
| 29 | 4.23 | 31.1 | 0.516 | 0.1145 | 5.3 |
| 30 | 4.27 | 31.1 | 0.429 | 0.1131 | 4.4 |
| 31 | 4.33 | 31.0 | 0.471 | 0.1367 | 6.7 |
| 32 | 4.38 | 31.0 | 0.579 | 0.1191 | 9.9 |
| 33 | 4.45 | 31.0 | 0.555 | 0.1095 | 9.2 |
| 34 | 4.54 | 30.9 | 0.445 | 0.1045 | 3.7 |
| 35 | 4.60 | 30.9 | 0.444 | 0.1119 | 4.1 |
| 36 | 4.64 | 30.9 | 0.385 | 0.1267 | 3.1 |
| 37 | 4.72 | 30.8 | 0.450 | 0.1183 | 4.1 |
| 38 | 4.77 | 30.8 | 0.532 | 0.1174 | 5.0 |
| 39 | 4.84 | 30.7 | 0.509 | 0.1088 | 5.5 |
| 40 | 4.88 | 30.7 | 0.372 | 0.1054 | 3.0 |
| 41 | 4.98 | 30.7 | 0.586 | 0.1082 | 11.1 |
| 42 | 5.04 | 30.6 | 0.645 | 0.1200 | 9.9 |
| 43 | 5.19 | 30.5 | 0.402 | 0.1467 | 4.3 |
| 44 | 5.25 | 30.5 | 0.624 | 0.1710 | 6.8 |
| 45 | 5.39 | 30.4 | 0.632 | 0.1454 | 7.4 |
| 46 | 5.48 | 30.3 | 0.578 | 0.1938 | 5.1 |
| 47 | 5.60 | 30.2 | 0.845 | 0.1571 | 10.4 |
| 48 | 5.66 | 30.2 | 0.713 | 0.1640 | 7.7 |
| 49 | 6.07 | 29.9 | 0.844 | 0.1716 | 9.3 |
| 50 | 6.14 | 29.8 | 0.954 | 0.1679 | 13.2 |
| 51 | 6.40 | 29.6 | 0.684 | 0.2231 | 3.7 |
| 52 | 6.47 | 29.6 | 0.752 | 0.2080 | 5.2 |
| 53 | 7.57 | 28.6 | 0.944 | 0.0989 | 19.9 |
| 54 | 7.62 | 28.6 | 0.938 | 0.1005 | 20.5 |
| 55 | 7.77 | 28.4 | 1.132 | 0.1228 | 31.6 |
| 56 | 7.86 | 28.4 | 1.346 | 0.1021 | 36.9 |
| 57 | 8.22 | 28.0 | 0.498 | 0.1164 | 5.8 |
| 58 | 8.25 | 28.0 | 0.455 | 0.1102 | 4.6 |
| 59 | 8.55 | 27.7 | 0.362 | 0.1247 | 2.1 |
| 60 | 8.61 | 27.7 | 0.415 | 0.1031 | 2.9 |

The heat capacity comes to 1.85 MJ/(m³ K), and the last column to 2.14 W/(m K). The mean mode moves at 0.75 km/s and has a width of 0.100 THz, against a mean spacing between branches of 8.76/60 = 0.15 THz. Weighted by the particle conductivity, the median speed is 1.84 km/s, the median lifetime 5.1 ps and the median mean free path 9.0 nm.

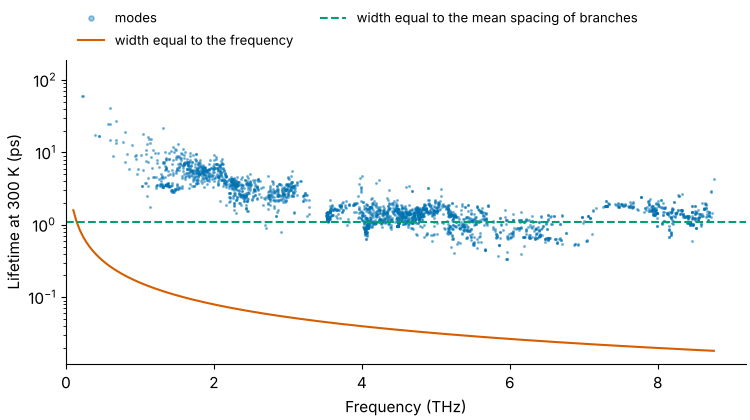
The lifetimes at 300 K of 2,500 modes of F3-6, picked at random from the mesh's distinct wave vectors. Modes below the dashed line overlap their neighbours, as do some above it where branches crowd. Below the solid line a mode would hardly oscillate, and none of those drawn lies there.

#### The conductivity

Conductivities are in W/(m K). x, y and z are the Cartesian axes in which the conventional cell's unit vectors are a = (−1.000, 0.000, 0.000), b = (0.000, 1.000, 0.000), c = (0.081, 0.000, −0.997).

| T (K) | xx | yy | zz | yz | xz | xy | Mean as particles | Mean between branches | Mean in total | Width ÷ frequency, capped at 100%, mean by heat capacity |
| --- | --- | --- | --- | --- | --- | --- | --- | --- | --- | --- |
| 50 | 21.201 | 21.201 | 8.320 | 0.000 | 0.003 | 0.000 | 16.844 | 0.064 | 16.907 | 0.3% |
| 100 | 8.883 | 8.883 | 2.499 | 0.000 | 0.001 | 0.000 | 6.603 | 0.152 | 6.755 | 0.7% |
| 150 | 5.934 | 5.934 | 1.557 | 0.000 | 0.001 | 0.000 | 4.277 | 0.198 | 4.475 | 1.1% |
| 200 | 4.544 | 4.544 | 1.177 | 0.000 | 0.001 | 0.000 | 3.199 | 0.223 | 3.422 | 1.5% |
| 300 | 3.164 | 3.164 | 0.837 | 0.000 | 0.000 | 0.000 | 2.140 | 0.248 | 2.388 | 2.3% |
| 400 | 2.468 | 2.468 | 0.677 | 0.000 | 0.000 | 0.000 | 1.611 | 0.260 | 1.871 | 3.0% |
| 500 | 2.048 | 2.048 | 0.583 | 0.000 | 0.000 | 0.000 | 1.292 | 0.268 | 1.559 | 3.8% |
| 600 | 1.765 | 1.765 | 0.521 | 0.000 | 0.000 | 0.000 | 1.078 | 0.272 | 1.351 | 4.6% |
| 750 | 1.482 | 1.482 | 0.459 | 0.000 | 0.000 | 0.000 | 0.864 | 0.276 | 1.141 | 5.7% |
| 900 | 1.291 | 1.291 | 0.419 | 0.000 | 0.000 | 0.000 | 0.721 | 0.279 | 1.000 | 6.8% |

At 300 K the principal values are 0.837, 3.16 and 3.16, and the terms between branches give 10% of the mean. From 300 to 600 K the mean goes as T to the power −0.82, where particles with a classical heat capacity would give −1. The value at 50 K hangs on few modes, and is the least sure.

With the heat capacity C, the mean conductivity gives the diffusivity κ/C, which sets how fast a change of temperature spreads, and the effusivity √(κC), which sets how much heat a surface takes up.

| T (K) | κ (W/(m K)) | C (MJ/(m³ K)) | Diffusivity (mm²/s) | Effusivity (W √s/(m² K)) |
| --- | --- | --- | --- | --- |
| 100 | 6.76 | 1.35 | 5.00 | 3020 |
| 300 | 2.39 | 1.85 | 1.29 | 2100 |
| 600 | 1.35 | 1.92 | 0.705 | 1610 |

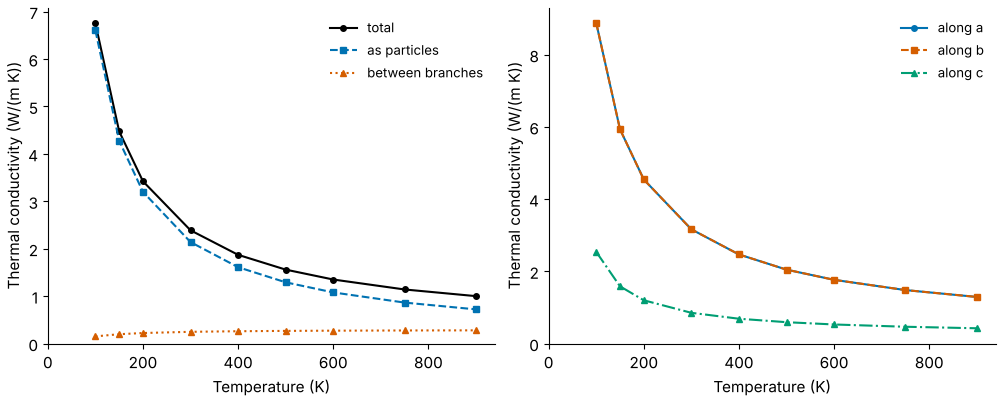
The lattice's thermal conductivity of F3-6, from the first run (on a mesh, with Lorentzian lines), as the mean over directions with its two parts (left), and in total along the conventional cell's axes (right).

#### Which phonons carry it

| Frequency (THz) | Particle conductivity at 300 K (mW/(m K)) |
| --- | --- |
| 0.00 to 0.44 | 69.5 |
| 0.44 to 0.88 | 197.8 |
| 0.88 to 1.31 | 239.7 |
| 1.31 to 1.75 | 240.8 |
| 1.75 to 2.19 | 498.0 |
| 2.19 to 2.63 | 288.9 |
| 2.63 to 3.07 | 181.2 |
| 3.07 to 3.50 | 35.4 |
| 3.50 to 3.94 | 67.1 |
| 3.94 to 4.38 | 64.2 |
| 4.38 to 4.82 | 30.9 |
| 4.82 to 5.26 | 41.0 |
| 5.26 to 5.69 | 26.4 |
| 5.69 to 6.13 | 15.6 |
| 6.13 to 6.57 | 17.1 |
| 6.57 to 7.01 | 6.6 |
| 7.01 to 7.45 | 27.6 |
| 7.45 to 7.88 | 56.3 |
| 7.88 to 8.32 | 30.4 |
| 8.32 to 8.76 | 5.8 |

| Mean free path up to (nm) | Share of the particle conductivity |
| --- | --- |
| 0.48 | 0.5% |
| 0.96 | 3.2% |
| 1.9 | 8.3% |
| 3.9 | 21.7% |
| 7.7 | 44.1% |
| 15 | 74.5% |
| 31 | 86.2% |
| 62 | 95.2% |
| 124 | 98.3% |

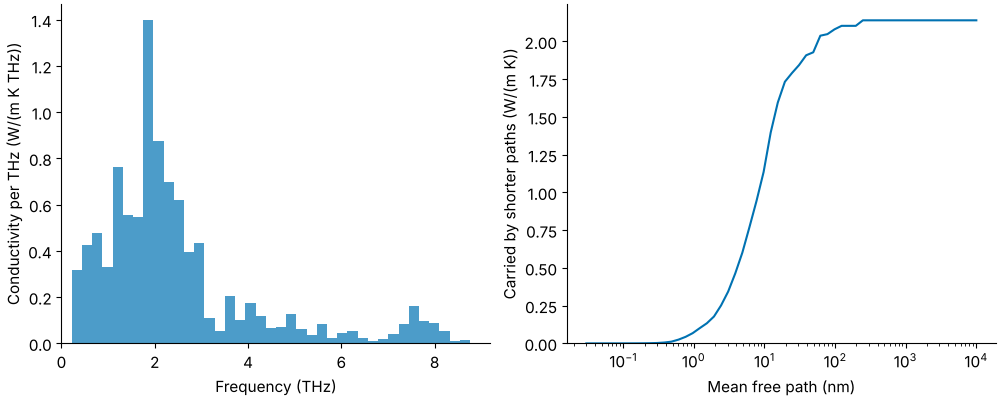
Which phonons of F3-6 carry the particle part of the conductivity at 300 K, by frequency (left) and accumulated over mean free path (right). Half of it comes from under 2.0 THz, and half from paths shorter than 9.0 nm.

Walls a distance L apart add a rate of about v/L to each mode. This is the mean conductivity with them, taking the terms between branches as unchanged, beside that of an isotopically pure crystal.

| T (K) | Large crystal | L = 10 nm | L = 30 nm | L = 100 nm | L = 1,000 nm | No isotopes |
| --- | --- | --- | --- | --- | --- | --- |
| 100 | 6.76 | 1.83 | 3.14 | 4.65 | 6.32 | 7.16 |
| 300 | 2.39 | 1.37 | 1.81 | 2.13 | 2.35 | 2.43 |
| 600 | 1.35 | 0.990 | 1.17 | 1.28 | 1.34 | 1.36 |

#### Convergence

At 300 K, as means over directions in W/(m K):

| Run | Wave vectors | Range of the constants (Å) | As particles | Between branches | Total |
| --- | --- | --- | --- | --- | --- |
| Main | 432 | 6.40 | 2.140 | 0.248 | 2.388 |
| Coarser mesh | 243 | 6.40 | 2.252 | 0.221 | 2.473 |
| Coarser mesh and shorter range | 243 | 5.26 | 2.307 | 0.220 | 2.527 |

The bar below also uses the test against r²SCAN+rVV10 that was made for the thermal expansion, in which the potential's harmonic forces were 1.05 times DFT's, and its anharmonic ones 1.01 times.

The runs' differences give an error bar on the mean at 300 K. Where the finer mesh gives more, what a mesh misses is taken to go as its spacing. The particle part goes as the harmonic constants to the power 3.5, over the square of the cubic ones, and the coherence roughly as the root of the harmonic ones. Scaling each set to match DFT's forces gives the last two rows.

| Source | Arithmetic | Change (W/(m K)) |
| --- | --- | --- |
| Mesh | 2.473 − 2.388 | 0.085 |
| Range of the constants | 2.527 − 2.473 | 0.054 |
| The potential against DFT, in the particle part | 2.140 × (1.01²/1.05^3.5 − 1) | −0.300 |
| The potential against DFT, in the coherence | 0.248 × (1/√1.05 − 1) | −0.006 |

The root of the sum of their squares is 0.317 W/(m K).

A finite mesh misses the longest sound waves, and relaxation times treat collisions that keep the crystal momentum as if they resisted the flow. Both tend to make the value too low, and leaving out four-phonon scattering and defects makes it too high.

### The polymorph's values

At 300 K the mean is 2.4 ± 0.3 W/(m K). That bar is the mean's alone, and covers the mesh and the range of the third-order constants, and the potential's difference from DFT. It doesn't cover the harmonic supercell's size, four-phonon scattering, the shift of frequencies with temperature or defects, which may matter more.

At 300 K F3-6 conducts 3.16, 3.16 and 0.852 W/(m K) along its conventional axes a, b and c. Half of its particle part comes from mean free paths under 9.0 nm, and grains of 30 nm would bring the mean down to 1.81 W/(m K).

For Se in F3-6 43% of the rms force isn't harmonic at 600 K, so that element's motion is rough from there. No separate long-range electric term is added to the phonons, so the splitting of longitudinal from transverse optical modes is missing at Γ and rough near it. The values are for a perfect crystal, and assume that the phase survives at each temperature.



Further known sources of error: the mesh of k-points or wave vectors.

## Inelastic neutron scattering of polymorph F3-6

The phonons here are calculated in the learned interatomic potential that was used for the structure search.

A neutron that creates a phonon loses that phonon's energy, so the scattering at each momentum transfer Q maps the spectrum. For one mode of angular frequency ω and eigenvector e, the strength is |Σ b·exp(−Q·U·Q/2)·(Q·e)/√m|²·(n + 1)·ħ/(2ω). Σ runs over the primitive cell's N atoms, b is the natural element's coherent scattering length in pymatgen's table, U the atom's mean square displacement, m its mass and n the mode's occupation. The dynamical matrix is taken at Q with the atoms' positions in its phases, so e already holds the phase factor through which the atoms interfere. S(Q, E) is the sum of the strengths in an energy bin, averaged over the directions of Q, and divided by N and by the bin's width. Modes under 0.1 THz are left out.

### Polymorph F3-6

The phonons are the learned potential's, from a supercell of 420 atoms. In each of 40 shells of Q, 0.25 1/Å thick, 100 vectors were drawn at random. The table gives S(Q, E) in thousandths of fm² per meV and atom, averaged over ranges of Q in 1/Å. Empty rows are skipped. Below the optical modes the scattering comes from few of the vectors, and is the least sure. Warming fills the low modes, but its thermal factor also weakens every one-phonon line, so the warm spectrum can lie under the cold one at high energies.

| Energy (meV) | 20 K, Q 0 to 2 | 20 K, Q 2 to 4 | 20 K, Q 4 to 6 | 20 K, Q 6 to 8 | 20 K, Q 8 to 10 | 300 K, Q 2 to 10 |
| --- | --- | --- | --- | --- | --- | --- |
| 0.0 to 0.9 | 0.9 | 1.2 | 5.0 | 1.3 | 2.2 | 22.5 |
| 0.9 to 1.9 | 0.8 | 9.2 | 11.2 | 18.3 | 28.7 | 100.5 |
| 1.9 to 2.8 | 1.7 | 5.4 | 20.7 | 60.1 | 77.9 | 193.6 |
| 2.8 to 3.8 | 1.1 | 15.8 | 22.7 | 42.2 | 116.7 | 186.6 |
| 3.8 to 4.7 | 2.1 | 13.8 | 43.4 | 81.4 | 109.8 | 215.8 |
| 4.7 to 5.6 | 4.4 | 48.9 | 119.0 | 209.7 | 322.7 | 433.0 |
| 5.6 to 6.6 | 5.2 | 64.5 | 133.7 | 279.2 | 397.7 | 500.9 |
| 6.6 to 7.5 | 4.3 | 88.1 | 186.9 | 362.5 | 532.6 | 680.0 |
| 7.5 to 8.5 | 3.3 | 65.5 | 149.9 | 273.9 | 382.3 | 471.8 |
| 8.5 to 9.4 | 3.1 | 73.4 | 165.6 | 290.9 | 434.8 | 467.7 |
| 9.4 to 10.4 | 3.2 | 70.0 | 154.4 | 319.2 | 470.6 | 443.7 |
| 10.4 to 11.3 | 1.4 | 28.0 | 68.3 | 128.7 | 216.8 | 177.5 |
| 11.3 to 12.2 | 2.0 | 41.1 | 104.4 | 168.6 | 272.0 | 218.9 |
| 12.2 to 13.2 | 1.9 | 32.5 | 90.5 | 144.6 | 240.6 | 184.4 |
| 13.2 to 14.1 | 0.3 | 5.7 | 15.1 | 23.0 | 45.5 | 30.1 |
| 14.1 to 15.1 | 3.4 | 26.9 | 59.0 | 108.7 | 148.4 | 92.6 |
| 15.1 to 16.0 | 1.3 | 12.5 | 27.6 | 56.5 | 68.5 | 47.7 |
| 16.0 to 16.9 | 5.0 | 38.0 | 97.0 | 165.2 | 235.2 | 145.1 |
| 16.9 to 17.9 | 4.9 | 36.8 | 92.1 | 174.5 | 239.0 | 145.5 |
| 17.9 to 18.8 | 7.3 | 44.2 | 111.5 | 201.7 | 298.4 | 174.2 |
| 18.8 to 19.8 | 8.6 | 40.2 | 110.2 | 203.0 | 311.7 | 173.6 |
| 19.8 to 20.7 | 7.7 | 27.8 | 84.1 | 141.5 | 232.0 | 125.4 |
| 20.7 to 21.7 | 4.6 | 23.0 | 58.9 | 115.3 | 171.6 | 90.2 |
| 21.7 to 22.6 | 4.3 | 17.6 | 55.9 | 91.0 | 147.6 | 76.2 |
| 22.6 to 23.5 | 3.2 | 16.5 | 45.8 | 77.6 | 111.9 | 61.1 |
| 23.5 to 24.5 | 1.2 | 6.6 | 18.8 | 30.5 | 49.1 | 24.6 |
| 24.5 to 25.4 | 1.3 | 7.7 | 21.7 | 36.0 | 51.0 | 27.6 |
| 25.4 to 26.4 | 1.7 | 9.1 | 25.7 | 51.1 | 73.1 | 36.0 |
| 26.4 to 27.3 | 1.4 | 6.7 | 18.6 | 36.3 | 60.9 | 26.7 |
| 27.3 to 28.2 | 0.3 | 2.0 | 4.1 | 8.0 | 14.6 | 6.0 |
| 28.2 to 29.2 | 0.5 | 1.3 | 5.3 | 9.8 | 16.8 | 6.9 |
| 29.2 to 30.1 | 0.5 | 2.0 | 7.6 | 12.9 | 17.3 | 8.6 |
| 30.1 to 31.1 | 0.8 | 2.9 | 10.2 | 13.9 | 22.6 | 10.8 |
| 31.1 to 32.0 | 0.7 | 2.9 | 9.9 | 14.2 | 23.8 | 10.9 |
| 32.0 to 33.0 | 1.3 | 4.8 | 14.5 | 29.6 | 45.8 | 19.6 |
| 33.0 to 33.9 | 2.4 | 7.5 | 24.6 | 45.2 | 63.9 | 29.0 |
| 33.9 to 34.8 | 1.8 | 6.2 | 17.9 | 35.5 | 55.5 | 23.7 |
| 34.8 to 35.8 | 2.3 | 7.3 | 23.0 | 45.9 | 63.9 | 29.2 |
| 35.8 to 36.7 | 0.8 | 2.1 | 6.5 | 12.6 | 19.8 | 8.4 |

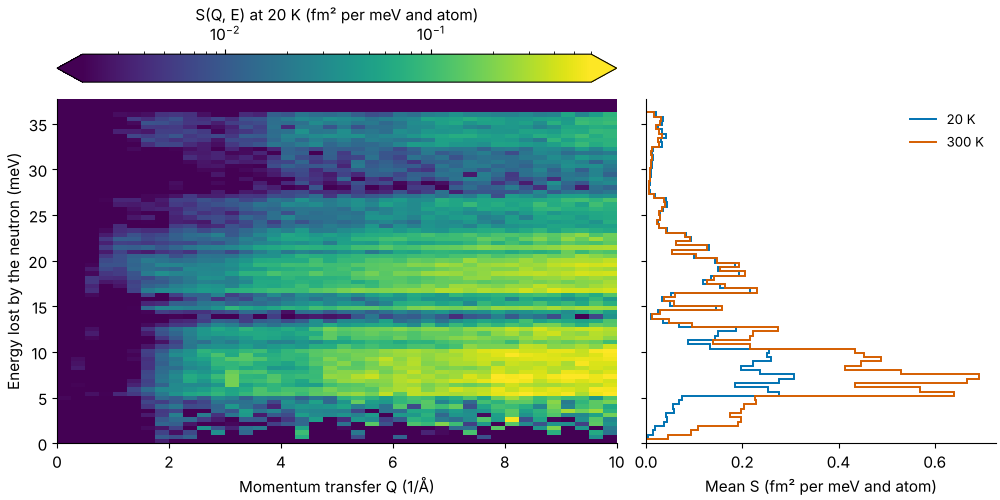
The coherent one-phonon scattering by a powder of F3-6 at 20 K (left, on a logarithmic scale), and its mean over Q from 2 to 10 1/Å at two temperatures (right). The speckle comes from sampling 100 vectors in each shell of Q.

These are the peaks of the mean spectrum at 20 K. A peak is a bin, 0.47 meV wide, that stands over three combined standard errors above the dip between it and any higher one. The search starts after the first bin that lies wholly above 0.1 THz, and at most the ten highest are listed.

| Energy (meV) | THz | S (fm² per meV and atom) | Standard error of S over ten batches of directions |
| --- | --- | --- | --- |
| 5.4 | 1.31 | 0.2757 | ±0.0135 |
| 7.3 | 1.76 | 0.3080 | ±0.0109 |
| 9.2 | 2.22 | 0.2596 | ±0.0126 |
| 12.5 | 3.02 | 0.1863 | ±0.0032 |
| 14.8 | 3.59 | 0.1462 | ±0.0031 |
| 16.7 | 4.04 | 0.2162 | ±0.0046 |
| 18.6 | 4.50 | 0.1923 | ±0.0045 |
| 19.5 | 4.72 | 0.1840 | ±0.0033 |
| 21.4 | 5.18 | 0.1299 | ±0.0031 |
| 22.4 | 5.41 | 0.0932 | ±0.0023 |

### Limits

As a test, six supercells were drawn from the harmonic phonons' own distribution of displacements, with zero-point motion. This is the rms force that the harmonic constants miss in them, as a share of the whole, at the first of 100, 300 and 600 K where it passes 40%. A large share need not shift an element's mean frequency much.

| T (K) | All atoms of F3-6 | Na | Zn | As | Se |
| --- | --- | --- | --- | --- | --- |
| 600 | 38% | 39% | 39% | 32% | 43% |

The bars cover the sampling alone. Incoherent scattering, absorption, scattering by several phonons and the modes' widths are left out, as is which Q and E an instrument can reach. For Se in F3-6 43% of the rms force isn't harmonic at 600 K, so that element's motion is rough from there. No separate long-range electric term is added to the phonons, so the splitting of longitudinal from transverse optical modes is missing at Γ and rough near it.

## Powder patterns and thermal motion of polymorph F3-6

DFT here is VASP in r²SCAN+rVV10.

The phonons here are calculated in the learned interatomic potential that was used for the structure search.

A powder pattern is how a laboratory would recognise the phase. The lines' places follow from the cell by Bragg's law, λ = 2d sin θ, and their strengths from the structure factor F = Σ f·exp(−2π² g·U·g)·exp(2πi g·r), summed over the atoms. Here g is the reciprocal vector of length 1/d, r an atom's place, U its tensor of mean square displacements, and f its scattering strength. For X-rays f starts at the atomic number and falls with sin θ/λ, and for neutrons it's a fixed length, which doesn't grow with the atomic number. Both come from standard tables for neutral, natural atoms. The wavelength is set to λ = 1.5406 Å (copper Kα₁) throughout.

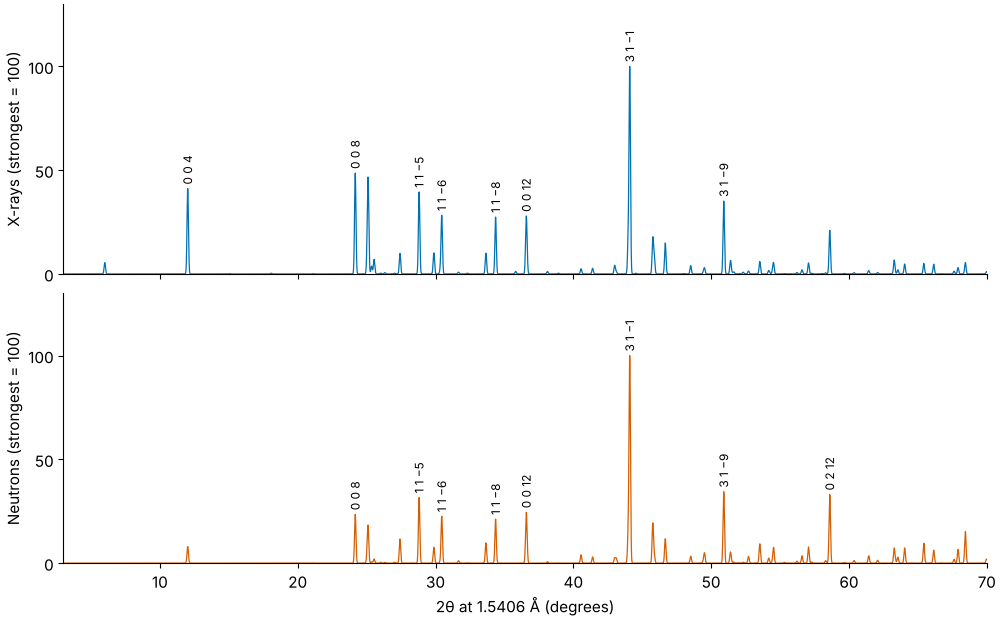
The calculated powder pattern of F3-6, for X-rays (top) and neutrons (bottom). Lines are given a full width of 0.12°, and some strong peaks are labelled, in the conventional cell of F3-6, by the reflection that adds the most at their top.

### Polymorph F3-6

DFT's static cell, in Cm, has a = 7.085, b = 4.091 and c = 29.246 Å, with α = 90.0°, β = 94.6° and γ = 90.0°. The thermal strain comes from the learned potential's phonons in twelve strained cells. To first order it is the elastic compliance times Σ E·γ/V, where E is a mode's energy with its zero-point part, γ its Grüneisen tensor and V the volume. At 300 K that gives 0.34%, 0.34% and 0.95% along a, b and c. The cell then has a = 7.109, b = 4.104 and c = 29.523 Å, with α = 90.0°, β = 94.6° and γ = 90.0°, which is 1.6% larger in volume. The fractional coordinates are left as DFT's.

#### Thermal motion

An atom of mass m has U = Σ E·e·e*/(m·ω²), averaged over the mesh's wave vectors and summed over the branches, where E is a mode's energy with its zero-point part and e the atom's part of its eigenvector. These come from the learned potential's harmonic phonons, on a mesh of 20×20×2. A finite mesh misses a little of the longest waves' motion. At 300 K the distinct sites have the following, in Å², with B = 8π²U for the mean.

| Element and Wyckoff letter | x | y | z | Least U | Middle | Greatest | Mean U | B |
| --- | --- | --- | --- | --- | --- | --- | --- | --- |
| Na a | 0.7095 | 0.5000 | 0.5911 | 0.0173 | 0.0205 | 0.0206 | 0.0195 | 1.54 |
| Na a | 0.6259 | 0.0000 | 0.8423 | 0.0193 | 0.0236 | 0.0237 | 0.0222 | 1.76 |
| Na a | 0.2069 | 0.5000 | 0.0911 | 0.0176 | 0.0219 | 0.0219 | 0.0205 | 1.62 |
| Na a | 0.2915 | 0.5000 | 0.3396 | 0.0193 | 0.0236 | 0.0237 | 0.0222 | 1.76 |
| Zn a | 0.0144 | 0.0000 | 0.0119 | 0.0099 | 0.0100 | 0.0388 | 0.0195 | 1.54 |
| Zn a | 0.4272 | 0.5000 | 0.7456 | 0.0135 | 0.0135 | 0.0143 | 0.0138 | 1.09 |
| Zn a | 0.8246 | 0.5000 | 0.9400 | 0.0135 | 0.0160 | 0.0160 | 0.0152 | 1.20 |
| Zn a | 0.5675 | 0.0000 | 0.6654 | 0.0097 | 0.0097 | 0.0210 | 0.0135 | 1.06 |
| Zn a | 0.3512 | 0.5000 | 0.5167 | 0.0097 | 0.0097 | 0.0210 | 0.0135 | 1.06 |
| Zn a | 0.5918 | 0.5000 | 0.2420 | 0.0135 | 0.0160 | 0.0160 | 0.0152 | 1.20 |
| Zn a | 0.4908 | 0.0000 | 0.4365 | 0.0135 | 0.0135 | 0.0143 | 0.0138 | 1.09 |
| Zn a | 0.4005 | 0.0000 | 0.1704 | 0.0099 | 0.0100 | 0.0388 | 0.0195 | 1.54 |
| As a | 0.5196 | 0.0000 | 0.5219 | 0.0080 | 0.0080 | 0.0151 | 0.0104 | 0.82 |
| As a | 0.3990 | 0.5000 | 0.6601 | 0.0080 | 0.0080 | 0.0151 | 0.0104 | 0.82 |
| As a | 0.3519 | 0.0000 | 0.0245 | 0.0083 | 0.0083 | 0.0134 | 0.0100 | 0.79 |
| As a | 0.5629 | 0.5000 | 0.1576 | 0.0083 | 0.0083 | 0.0134 | 0.0100 | 0.79 |
| Se a | 0.7711 | 0.5000 | 0.7773 | 0.0096 | 0.0097 | 0.0133 | 0.0108 | 0.86 |
| Se a | 0.4802 | 0.5000 | 0.9065 | 0.0099 | 0.0099 | 0.0143 | 0.0114 | 0.90 |
| Se a | 0.4363 | 0.0000 | 0.2755 | 0.0099 | 0.0099 | 0.0143 | 0.0114 | 0.90 |
| Se a | 0.6468 | 0.5000 | 0.4047 | 0.0096 | 0.0097 | 0.0133 | 0.0108 | 0.86 |

| T (K) | Mean U of Na | Mean U of Zn | Mean U of As | Mean U of Se |
| --- | --- | --- | --- | --- |
| 0 | 0.0056 | 0.0026 | 0.0018 | 0.0020 |
| 100 | 0.0085 | 0.0057 | 0.0038 | 0.0041 |
| 200 | 0.0145 | 0.0105 | 0.0069 | 0.0075 |
| 300 | 0.0211 | 0.0155 | 0.0102 | 0.0111 |
| 400 | 0.0278 | 0.0205 | 0.0135 | 0.0147 |
| 600 | 0.0413 | 0.0307 | 0.0201 | 0.0220 |
| 900 | 0.0617 | 0.0459 | 0.0301 | 0.0329 |

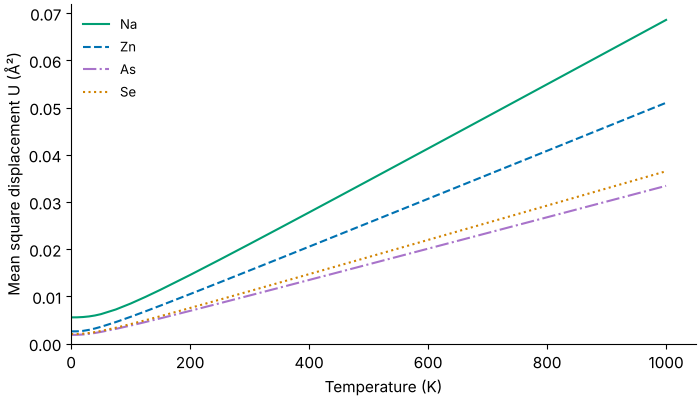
The harmonic mean square displacement along one direction in F3-6, averaged over directions and over each element's atoms. What remains at 0 K is zero-point motion.

#### The strongest X-ray line, worked through

For 3 1 −1, d = 2.0521 Å, so 2θ = 44.09° and sin θ/λ = 0.2436 per Å. Each element's sum is over its atoms in the calculated cell of 20, and holds their phases and thermal factors.

| Element | f (electrons) | Sum, real part | Imaginary part |
| --- | --- | --- | --- |
| Na | 7.72 | 3.516 | 0.771 |
| Zn | 22.71 | 7.376 | 1.621 |
| As | 24.61 | 3.761 | 0.817 |
| Se | 25.23 | 3.730 | 0.829 |

Adding f times each sum gives |F| = 390.4 electrons. The line's strength is |F|² times the number of equivalent reflections, 4, times the Lorentz and polarisation factor (1 + cos²2θ)/(sin²θ·cos θ) = 11.6. Neutrons have the same form without the factor 1 + cos²2θ.

#### Lines

From 2θ = 3.1° to 70°, 102 distinct reflections reach 1% of the strongest for X-rays or for neutrons. Reflections that overlap are listed apart.

| h k l | d (Å) | 2θ (°) | Equivalents | X-ray F (electrons) | X-ray strength (strongest = 100) | Neutron F (fm) | Neutron strength (strongest = 100) |
| --- | --- | --- | --- | --- | --- | --- | --- |
| 0 0 2 | 14.7137 | 6.00 | 2 | 20.1 | 8.3 | 0.5 | 0.1 |
| 0 0 4 | 7.3568 | 12.02 | 2 | 111.1 | 62.7 | 15.9 | 12.1 |
| 0 0 8 | 3.6784 | 24.18 | 2 | 247.6 | 74.1 | 54.2 | 35.8 |
| 1 1 0 | 3.5515 | 25.05 | 4 | 74.2 | 12.3 | 16.7 | 6.4 |
| 2 0 −1 | 3.5515 | 25.05 | 2 | 74.1 | 6.2 | 16.7 | 3.2 |
| 1 1 −1 | 3.5430 | 25.11 | 4 | 135.3 | 40.8 | 25.8 | 15.1 |
| 2 0 0 | 3.5429 | 25.12 | 2 | 135.4 | 20.4 | 25.8 | 7.6 |
| 1 1 1 | 3.5092 | 25.36 | 4 | 41.9 | 3.8 | 5.3 | 0.6 |
| 2 0 −2 | 3.5092 | 25.36 | 2 | 41.8 | 1.9 | 5.3 | 0.3 |
| 1 1 −2 | 3.4845 | 25.54 | 4 | 57.5 | 7.1 | 9.7 | 2.1 |
| 2 0 1 | 3.4845 | 25.54 | 2 | 57.4 | 3.5 | 9.7 | 1.0 |
| 1 1 −4 | 3.2500 | 27.42 | 4 | 73.9 | 10.1 | 24.8 | 11.8 |
| 2 0 3 | 3.2499 | 27.42 | 2 | 73.8 | 5.1 | 24.8 | 5.9 |
| 1 1 −5 | 3.0964 | 28.81 | 4 | 155.1 | 40.1 | 42.8 | 32.0 |
| 2 0 4 | 3.0964 | 28.81 | 2 | 155.3 | 20.1 | 42.9 | 16.1 |
| 1 1 5 | 2.9881 | 29.88 | 4 | 81.9 | 10.3 | 21.8 | 7.8 |
| 2 0 −6 | 2.9881 | 29.88 | 2 | 81.8 | 5.2 | 21.8 | 3.9 |
| 0 0 10 | 2.9427 | 30.35 | 2 | 65.3 | 3.2 | 11.5 | 1.0 |
| 1 1 −6 | 2.9332 | 30.45 | 4 | 138.6 | 28.5 | 38.1 | 22.8 |
| 2 0 5 | 2.9331 | 30.45 | 2 | 138.5 | 14.2 | 38.1 | 11.4 |
| 1 1 6 | 2.8231 | 31.67 | 4 | 25.4 | 0.9 | 9.0 | 1.2 |
| 1 1 7 | 2.6607 | 33.66 | 4 | 92.4 | 10.2 | 27.6 | 9.9 |
| 2 0 −8 | 2.6607 | 33.66 | 2 | 92.3 | 5.1 | 27.6 | 5.0 |
| 1 1 −8 | 2.6080 | 34.36 | 4 | 156.4 | 27.9 | 41.4 | 21.5 |
| 2 0 7 | 2.6079 | 34.36 | 2 | 156.2 | 13.9 | 41.4 | 10.7 |
| 1 1 8 | 2.5051 | 35.82 | 4 | 34.5 | 1.2 | 0.7 | 0.0 |
| 1 1 −9 | 2.4552 | 36.57 | 4 | 131.1 | 17.1 | 37.1 | 15.4 |
| 2 0 8 | 2.4552 | 36.57 | 2 | 131.2 | 8.6 | 37.1 | 7.7 |
| 0 0 12 | 2.4523 | 36.61 | 2 | 207.0 | 21.3 | 56.7 | 17.9 |
| 1 1 9 | 2.3587 | 38.12 | 4 | 36.6 | 1.2 | 8.4 | 0.7 |
| 1 1 10 | 2.2225 | 40.56 | 4 | 57.0 | 2.6 | 20.9 | 4.1 |
| 2 0 −11 | 2.2225 | 40.56 | 2 | 56.9 | 1.3 | 20.9 | 2.0 |
| 1 1 −11 | 2.1794 | 41.40 | 4 | 60.5 | 2.8 | 18.5 | 3.0 |
| 2 0 10 | 2.1794 | 41.40 | 2 | 60.7 | 1.4 | 18.5 | 1.5 |
| 0 0 14 | 2.1020 | 43.00 | 2 | 134.4 | 6.3 | 29.8 | 3.7 |
| 1 1 11 | 2.0967 | 43.11 | 4 | 40.8 | 1.1 | 17.0 | 2.4 |
| 2 0 −12 | 2.0967 | 43.11 | 2 | 40.9 | 0.6 | 17.0 | 1.2 |
| 1 1 −12 | 2.0570 | 43.98 | 4 | 158.5 | 16.6 | 42.9 | 14.8 |
| 2 0 11 | 2.0570 | 43.98 | 2 | 158.4 | 8.3 | 42.9 | 7.4 |
| 0 2 0 | 2.0522 | 44.09 | 2 | 390.5 | 50.0 | 111.8 | 50.0 |
| 3 1 −1 | 2.0521 | 44.09 | 4 | 390.4 | 100.0 | 111.7 | 100.0 |
| 1 1 12 | 1.9810 | 45.76 | 4 | 168.9 | 17.2 | 50.7 | 19.3 |
| 2 0 −13 | 1.9810 | 45.76 | 2 | 168.7 | 8.6 | 50.6 | 9.6 |
| 0 2 4 | 1.9767 | 45.87 | 4 | 83.5 | 4.2 | 15.6 | 1.8 |
| 3 1 −5 | 1.9767 | 45.87 | 4 | 83.4 | 4.2 | 15.6 | 1.8 |
| 3 1 3 | 1.9767 | 45.87 | 4 | 83.6 | 4.2 | 15.7 | 1.8 |
| 1 1 −13 | 1.9447 | 46.67 | 4 | 161.9 | 15.1 | 40.5 | 11.9 |
| 2 0 12 | 1.9447 | 46.67 | 2 | 162.1 | 7.6 | 40.5 | 6.0 |
| 1 1 13 | 1.8750 | 48.51 | 4 | 88.0 | 4.1 | 22.4 | 3.4 |
| 2 0 −14 | 1.8750 | 48.51 | 2 | 88.1 | 2.1 | 22.4 | 1.7 |
| 1 1 −14 | 1.8417 | 49.45 | 4 | 46.4 | 1.1 | 13.9 | 1.3 |
| 0 0 16 | 1.8392 | 49.52 | 2 | 123.8 | 3.9 | 45.6 | 6.8 |
| 0 2 8 | 1.7921 | 50.91 | 4 | 194.3 | 17.9 | 52.8 | 17.5 |
| 3 1 −9 | 1.7921 | 50.91 | 4 | 194.2 | 17.9 | 52.8 | 17.5 |
| 3 1 7 | 1.7921 | 50.91 | 4 | 194.1 | 17.9 | 52.8 | 17.5 |
| 2 2 −1 | 1.7769 | 51.38 | 4 | 57.7 | 1.5 | 16.2 | 1.6 |
| 2 2 0 | 1.7758 | 51.42 | 4 | 106.3 | 5.2 | 25.2 | 3.9 |
| 4 0 −2 | 1.7758 | 51.42 | 2 | 106.1 | 2.6 | 25.1 | 1.9 |
| 2 2 3 | 1.7352 | 52.71 | 4 | 58.1 | 1.5 | 23.5 | 3.3 |
| 4 0 −5 | 1.7352 | 52.71 | 2 | 58.2 | 0.7 | 23.6 | 1.6 |
| 2 2 4 | 1.7106 | 53.53 | 4 | 120.2 | 6.1 | 40.5 | 9.5 |
| 4 0 −6 | 1.7106 | 53.53 | 2 | 119.8 | 3.0 | 40.3 | 4.7 |
| 2 2 −6 | 1.6916 | 54.18 | 4 | 64.2 | 1.7 | 20.8 | 2.4 |
| 4 0 4 | 1.6916 | 54.18 | 2 | 64.3 | 0.8 | 20.8 | 1.2 |
| 0 2 10 | 1.6833 | 54.47 | 4 | 49.7 | 1.0 | 10.5 | 0.6 |
| 3 1 −11 | 1.6833 | 54.47 | 4 | 49.7 | 1.0 | 10.5 | 0.6 |
| 3 1 9 | 1.6833 | 54.47 | 4 | 49.7 | 1.0 | 10.5 | 0.6 |
| 2 2 5 | 1.6815 | 54.53 | 4 | 106.1 | 4.6 | 35.6 | 7.1 |
| 4 0 −7 | 1.6815 | 54.53 | 2 | 106.2 | 2.3 | 35.7 | 3.6 |
| 0 0 18 | 1.6349 | 56.22 | 2 | 74.7 | 1.1 | 23.3 | 1.5 |
| 2 2 −8 | 1.6250 | 56.59 | 4 | 73.2 | 2.0 | 26.1 | 3.6 |
| 4 0 6 | 1.6250 | 56.59 | 2 | 73.2 | 1.0 | 26.1 | 1.8 |
| 2 2 7 | 1.6127 | 57.06 | 4 | 121.9 | 5.4 | 38.8 | 7.9 |
| 4 0 −9 | 1.6127 | 57.06 | 2 | 122.1 | 2.7 | 38.9 | 3.9 |
| 1 1 −17 | 1.5813 | 58.30 | 4 | 39.7 | 0.5 | 15.5 | 1.2 |
| 2 2 8 | 1.5746 | 58.58 | 4 | 103.0 | 3.7 | 34.7 | 6.0 |
| 4 0 −10 | 1.5746 | 58.58 | 2 | 102.9 | 1.8 | 34.7 | 3.0 |
| 0 2 12 | 1.5738 | 58.61 | 4 | 162.9 | 9.1 | 53.3 | 14.2 |
| 3 1 −13 | 1.5738 | 58.61 | 4 | 162.8 | 9.1 | 53.2 | 14.2 |
| 3 1 11 | 1.5738 | 58.61 | 4 | 162.8 | 9.1 | 53.2 | 14.2 |
| 1 1 17 | 1.5320 | 60.37 | 4 | 43.3 | 0.6 | 16.3 | 1.3 |
| 1 1 −18 | 1.5083 | 61.42 | 4 | 59.0 | 1.1 | 20.2 | 1.9 |
| 2 2 −11 | 1.5077 | 61.45 | 4 | 45.0 | 0.6 | 19.7 | 1.8 |
| 2 2 10 | 1.4940 | 62.07 | 4 | 48.9 | 0.7 | 17.5 | 1.4 |
| 0 2 14 | 1.4684 | 63.28 | 4 | 108.2 | 3.4 | 28.4 | 3.6 |
| 3 1 −15 | 1.4684 | 63.28 | 4 | 108.2 | 3.4 | 28.3 | 3.6 |
| 3 1 13 | 1.4684 | 63.28 | 4 | 108.2 | 3.4 | 28.4 | 3.6 |
| 2 2 −12 | 1.4666 | 63.37 | 4 | 31.7 | 0.3 | 15.6 | 1.1 |
| 2 0 −19 | 1.4629 | 63.55 | 2 | 83.0 | 1.0 | 25.6 | 1.5 |
| 1 1 18 | 1.4629 | 63.55 | 4 | 83.1 | 2.0 | 25.6 | 2.9 |
| 2 2 11 | 1.4528 | 64.04 | 4 | 131.2 | 4.9 | 41.1 | 7.4 |
| 4 0 −13 | 1.4528 | 64.04 | 2 | 131.4 | 2.4 | 41.1 | 3.7 |
| 2 2 −13 | 1.4253 | 65.43 | 4 | 138.1 | 5.1 | 47.9 | 9.8 |
| 4 0 11 | 1.4253 | 65.43 | 2 | 138.3 | 2.6 | 47.9 | 4.9 |
| 2 2 12 | 1.4116 | 66.15 | 4 | 134.5 | 4.8 | 39.0 | 6.4 |
| 4 0 −14 | 1.4115 | 66.15 | 2 | 134.1 | 2.4 | 38.9 | 3.2 |
| 2 2 −14 | 1.3842 | 67.63 | 4 | 73.0 | 1.3 | 21.5 | 1.9 |
| 1 1 −20 | 1.3791 | 67.91 | 4 | 112.1 | 3.1 | 40.7 | 6.7 |
| 2 0 19 | 1.3791 | 67.91 | 2 | 112.0 | 1.6 | 40.7 | 3.3 |
| 0 2 16 | 1.3696 | 68.45 | 4 | 104.5 | 2.7 | 43.5 | 7.6 |
| 3 1 −17 | 1.3696 | 68.45 | 4 | 104.5 | 2.7 | 43.4 | 7.5 |
| 3 1 15 | 1.3696 | 68.45 | 4 | 104.5 | 2.7 | 43.5 | 7.6 |

### Limits

As a test, six supercells were drawn from the harmonic phonons' own distribution of displacements, with zero-point motion. This is the rms force that the harmonic constants miss in them, as a share of the whole, at the first of 100, 300 and 600 K where it passes 40%. A large share need not shift an element's mean frequency much.

| T (K) | All atoms of F3-6 | Na | Zn | As | Se |
| --- | --- | --- | --- | --- | --- |
| 600 | 38% | 39% | 39% | 32% | 43% |

Texture, absorption, anomalous scattering and diffuse scattering are left out. For Se in F3-6 43% of the rms force isn't harmonic at 600 K, so that element's motion is rough from there. No separate long-range electric term is added to the phonons, so the splitting of longitudinal from transverse optical modes is missing at Γ and rough near it.

## Local structure and the atoms' vibrations of polymorph F3-6

The phonons here are calculated in the learned interatomic potential that was used for the structure search.

Total scattering and X-ray absorption fine structure see distances between atoms, blurred by vibration. Neighbours tend to move together, so the blur is less than their separate motions would give. For two atoms joined by the unit vector d, the mean square relative displacement is σ² = d·U₁·d + d·U₂·d − 2⟨(d·u₁)(d·u₂)⟩, where U is an atom's own mean square displacement and the last term is summed over all the phonons with their phases.

### Polymorph F3-6

The phonons are the learned potential's, from a supercell of 420 atoms and a mesh of 20×20×2 wave vectors. Distances are those of its static structure, with no thermal expansion.

#### Near contacts

Each row is a set of contacts that symmetry makes equal, in the first shell of its two elements. Two elements are listed if their shortest distance is within 1.25 times the larger of their nearest-neighbour distances. A shell ends at the widest gap in their distances that begins within 1.35 times the shortest. σ² is in Å². The last column is the share of the two atoms' separate motion at 300 K that their moving together removes.

| Pair | Length (Å) | In the primitive cell | σ² at 20 K | σ² at 100 K | σ² at 200 K | σ² at 300 K | σ² at 450 K | σ² at 600 K | Correlation |
| --- | --- | --- | --- | --- | --- | --- | --- | --- | --- |
| Na–Zn | 3.227 | 6 | 0.0069 | 0.0097 | 0.0162 | 0.0233 | 0.0343 | 0.0454 | 31% |
| Na–Zn | 3.326 | 6 | 0.0076 | 0.0122 | 0.0211 | 0.0308 | 0.0455 | 0.0603 | 30% |
| Na–Zn | 3.692 | 6 | 0.0074 | 0.0109 | 0.0186 | 0.0269 | 0.0397 | 0.0526 | 23% |
| Na–Zn | 3.716 | 6 | 0.0074 | 0.0110 | 0.0188 | 0.0273 | 0.0403 | 0.0534 | 23% |
| Na–As | 3.068 | 6 | 0.0064 | 0.0090 | 0.0149 | 0.0214 | 0.0315 | 0.0418 | 30% |
| Na–As | 3.112 | 6 | 0.0066 | 0.0092 | 0.0153 | 0.0220 | 0.0324 | 0.0429 | 27% |
| Na–Se | 3.031 | 6 | 0.0069 | 0.0095 | 0.0159 | 0.0229 | 0.0338 | 0.0447 | 32% |
| Na–Se | 3.041 | 6 | 0.0068 | 0.0095 | 0.0159 | 0.0229 | 0.0337 | 0.0446 | 31% |
| Zn–As | 2.375 | 6 | 0.0019 | 0.0021 | 0.0029 | 0.0038 | 0.0055 | 0.0071 | 78% |
| Zn–As | 2.400 | 6 | 0.0020 | 0.0023 | 0.0032 | 0.0044 | 0.0063 | 0.0082 | 77% |
| Zn–As | 2.477 | 2 | 0.0025 | 0.0028 | 0.0041 | 0.0057 | 0.0083 | 0.0109 | 79% |
| Zn–As | 2.510 | 2 | 0.0027 | 0.0032 | 0.0048 | 0.0068 | 0.0098 | 0.0130 | 77% |
| Zn–Se | 2.543 | 6 | 0.0029 | 0.0037 | 0.0058 | 0.0083 | 0.0122 | 0.0161 | 65% |
| Zn–Se | 2.561 | 6 | 0.0031 | 0.0041 | 0.0067 | 0.0096 | 0.0141 | 0.0187 | 63% |
| Zn–Se | 3.065 | 2 | 0.0076 | 0.0195 | 0.0373 | 0.0555 | 0.0829 | 0.1104 | −4% |

Where a shell is narrow, a measurement sees its thermal σ² and the static variance of its lengths added together. By kind, and split at any gap of over 0.2 Å, these are:

| Pair | Contacts in the primitive cell | Mean length (Å) | Static variance (Å²) | Thermal σ² at 20 K (Å²) | At 300 K | Range of lengths (Å) | Range of σ² at 300 K |
| --- | --- | --- | --- | --- | --- | --- | --- |
| Na–Zn from 3.23 Å | 12 | 3.276 | 0.0025 | 0.0072 | 0.0270 | 3.227 to 3.326 | 0.0233 to 0.0308 |
| Na–Zn from 3.69 Å | 12 | 3.704 | 0.0001 | 0.0074 | 0.0271 | 3.692 to 3.716 | 0.0269 to 0.0273 |
| Na–As | 12 | 3.090 | 0.0005 | 0.0065 | 0.0217 | 3.068 to 3.112 | 0.0214 to 0.0220 |
| Na–Se | 12 | 3.036 | 0.0000 | 0.0068 | 0.0229 | 3.031 to 3.041 | 0.0229 to 0.0229 |
| Zn–As | 16 | 2.414 | 0.0023 | 0.0021 | 0.0047 | 2.375 to 2.510 | 0.0038 to 0.0068 |
| Zn–Se from 2.54 Å | 12 | 2.552 | 0.0001 | 0.0030 | 0.0090 | 2.543 to 2.561 | 0.0083 to 0.0096 |
| Zn–Se from 3.06 Å | 2 | 3.065 | 0.0000 | 0.0076 | 0.0555 | 3.065 to 3.065 | 0.0555 to 0.0555 |

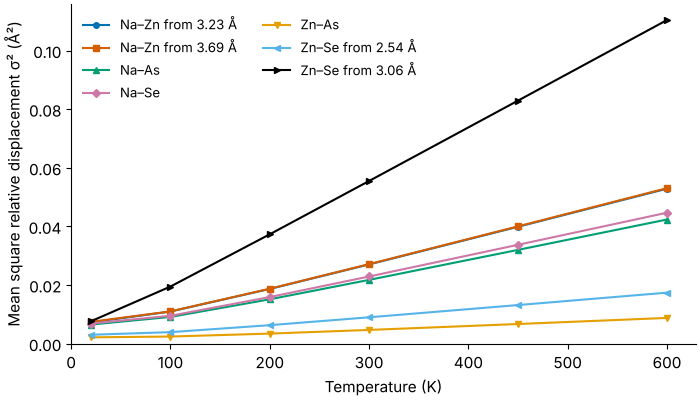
The mean σ² of each kind of near contact in F3-6. A stiff bond has a small value that rises slowly.

#### Pair distribution

Every pair within 13.5 Å adds a Gaussian of variance σ² at its distance. With ρᵢⱼ(r) the pairs of two elements per Å and per atom, each counted from both of its atoms, ρ the atoms per Å³ and w an element's weight, G(r) = Σ wᵢ·wⱼ·ρᵢⱼ(r)/(⟨w⟩²·r) − 4πr·ρ. Here ρ = 1/21.363. For X-rays w is taken as the atomic number, and for neutrons it is the natural element's scattering length in pymatgen's table. At 300 K, in 1/Å²:

| r (Å) | X-rays | neutrons |
| --- | --- | --- |
| 1.20 | −0.71 | −0.71 |
| 1.30 | −0.76 | −0.76 |
| 1.40 | −0.82 | −0.82 |
| 1.50 | −0.88 | −0.88 |
| 1.60 | −0.94 | −0.94 |
| 1.70 | −1.00 | −1.00 |
| 1.80 | −1.06 | −1.06 |
| 1.90 | −1.12 | −1.12 |
| 2.00 | −1.18 | −1.18 |
| 2.10 | −1.24 | −1.24 |
| 2.20 | −1.23 | −1.24 |
| 2.30 | 0.49 | 0.17 |
| 2.40 | 3.81 | 3.01 |
| 2.50 | 2.77 | 2.37 |
| 2.60 | 1.21 | 1.07 |
| 2.70 | −0.68 | −0.67 |
| 2.80 | −1.18 | −1.04 |
| 2.90 | −0.80 | −0.47 |
| 3.00 | −0.18 | 0.30 |
| 3.10 | 0.24 | 0.69 |
| 3.20 | 0.20 | 0.46 |
| 3.30 | −0.24 | −0.17 |
| 3.40 | −0.87 | −0.85 |
| 3.50 | −1.39 | −1.34 |
| 3.60 | −1.64 | −1.53 |
| 3.70 | −1.68 | −1.55 |
| 3.80 | −1.48 | −1.37 |
| 3.90 | −0.38 | −0.36 |
| 4.00 | 2.53 | 2.38 |
| 4.10 | 4.95 | 4.68 |
| 4.20 | 3.25 | 3.09 |
| 4.30 | 0.19 | 0.19 |
| 4.40 | −1.11 | −1.06 |
| 4.50 | −1.02 | −1.03 |
| 4.60 | −0.07 | −0.29 |
| 4.70 | 1.30 | 0.83 |
| 4.80 | 1.86 | 1.35 |
| 4.90 | 1.13 | 0.89 |
| 5.00 | 0.25 | 0.34 |
| 5.10 | −0.14 | 0.12 |
| 5.20 | −0.50 | −0.25 |
| 5.30 | −1.16 | −0.97 |
| 5.40 | −1.87 | −1.72 |
| 5.50 | −2.27 | −2.12 |
| 5.60 | −2.11 | −1.99 |
| 5.70 | −1.39 | −1.32 |
| 5.80 | −0.60 | −0.57 |
| 5.90 | −0.36 | −0.37 |
| 6.00 | −0.48 | −0.52 |
| 6.10 | 0.03 | −0.14 |
| 6.20 | 1.40 | 1.07 |
| 6.30 | 2.06 | 1.78 |
| 6.40 | 1.13 | 1.19 |
| 6.50 | 0.10 | 0.49 |
| 6.60 | −0.26 | 0.21 |
| 6.70 | −0.54 | −0.13 |
| 6.80 | −0.91 | −0.58 |
| 6.90 | −0.64 | −0.40 |
| 7.00 | 0.79 | 0.95 |
| 7.10 | 2.11 | 2.24 |
| 7.20 | 1.64 | 1.78 |
| 7.30 | 0.27 | 0.35 |
| 7.40 | −0.54 | −0.62 |
| 7.50 | −0.92 | −1.15 |
| 7.60 | −1.27 | −1.50 |
| 7.70 | −1.50 | −1.68 |
| 7.80 | −1.60 | −1.76 |
| 7.90 | −1.64 | −1.80 |
| 8.00 | −1.28 | −1.41 |

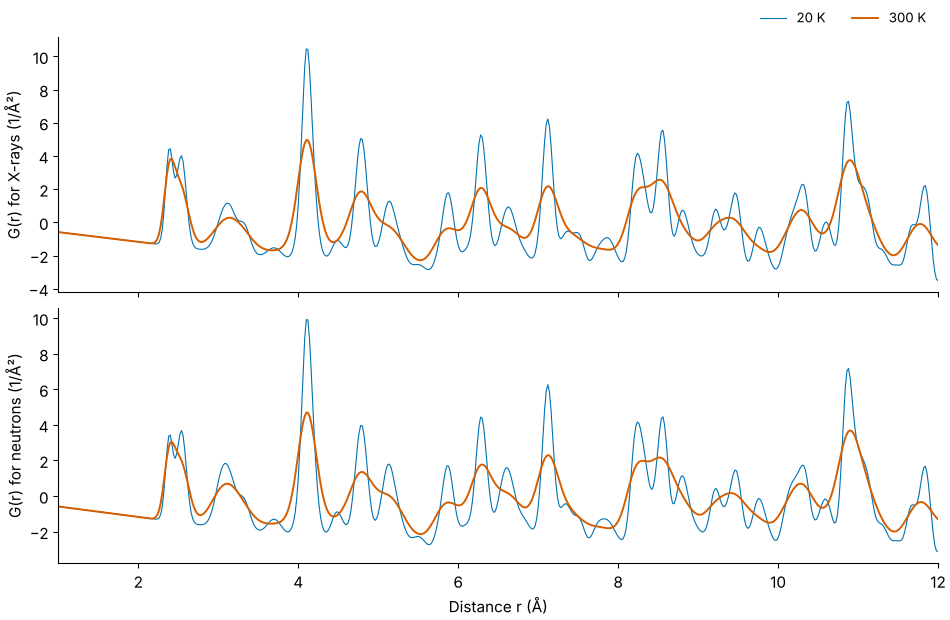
The reduced pair distribution function of F3-6 at 20 and 300 K, weighted for X-rays and for neutrons. The peaks' widths come from harmonic vibration alone, with no instrument's blur.

#### Kinetic energies and isotopes

An atom's kinetic energy K is half of its share of every mode's energy, and its mean force constant is its mass times its mean square angular frequency. K exceeds the classical 3kT/2 by an amount that, when hot, goes as the force constant over the mass, so among one element's sites the stiffest draws the heavy isotopes most. Modes too soft to count elsewhere are given their classical energy here. For a nominal isotope one unit heavier than the element's mean mass m, whether or not it has one, ln β = (K/kT − 3/2)/(m + 1), to first order in the mass. For the first site below at 300 K that is (40.440/25.852 − 1.5)/(22.99 + 1) = 2.68×10⁻³. Between two phases at equilibrium the difference of their 1000 ln β is the vibrational part of the fractionation, per thousand. In the heaviest elements the nucleus's size matters more.

| Element | Atoms | Nearest neighbour (Å) | K at 20 K (meV) | K at 300 K | K at 600 K | Force constant (N/m) | 1000 ln β at 300 K | At 600 K |
| --- | --- | --- | --- | --- | --- | --- | --- | --- |
| Na | 1 | 3.112 | 13.705 | 40.440 | 78.393 | 31 | 2.68 | 0.68 |
| Na | 2 | 3.031 | 12.698 | 40.212 | 78.278 | 26 | 2.31 | 0.58 |
| Na | 1 | 3.068 | 13.660 | 40.432 | 78.389 | 30 | 2.67 | 0.67 |
| Zn | 2 | 2.400 | 13.404 | 40.840 | 78.604 | 109 | 1.20 | 0.31 |
| Zn | 2 | 2.510 | 12.172 | 40.241 | 78.294 | 77 | 0.85 | 0.21 |
| Zn | 2 | 2.477 | 12.056 | 40.246 | 78.297 | 77 | 0.86 | 0.22 |
| Zn | 2 | 2.375 | 14.359 | 41.070 | 78.722 | 122 | 1.34 | 0.34 |
| As | 2 | 2.375 | 16.294 | 41.540 | 78.961 | 168 | 1.41 | 0.36 |
| As | 2 | 2.400 | 16.309 | 41.488 | 78.933 | 164 | 1.38 | 0.35 |
| Se | 2 | 2.543 | 12.176 | 40.192 | 78.268 | 89 | 0.68 | 0.17 |
| Se | 2 | 2.561 | 11.939 | 40.138 | 78.241 | 86 | 0.66 | 0.17 |

### Limits

As a test, six supercells were drawn from the harmonic phonons' own distribution of displacements, with zero-point motion. This is the rms force that the harmonic constants miss in them, as a share of the whole, at the first of 100, 300 and 600 K where it passes 40%. A large share need not shift an element's mean frequency much.

| T (K) | All atoms of F3-6 | Na | Zn | As | Se |
| --- | --- | --- | --- | --- | --- |
| 600 | 38% | 39% | 39% | 32% | 43% |

The motion is harmonic, so the peaks are symmetric. These values have no error bar of their own. For Se in F3-6 43% of the rms force isn't harmonic at 600 K, so that element's motion is rough from there. No separate long-range electric term is added to the phonons, so the splitting of longitudinal from transverse optical modes is missing at Γ and rough near it.

## Optical properties of NaZn2AsSe in polymorph F3-6

It is one ordered structure, in space group Cm.

#### Set-up

The cell has 20 atoms, and these vectors in Å, which fix the axes x, y and z and all fractional coordinates: a₁ = (0.0000, -4.0906, 0.0000); a₂ = (-3.5425, 2.0453, -0.0007); a₃ = (-1.1745, 2.0453, -29.1508). The ground state is that of r²SCAN+rVV10 in VASP, at 600 eV on a 7×7×1 mesh, with 208 valence electrons.

```
       N       E                     dE             d eps       ncg     rms          rms(c)
DAV:   1    -0.208651434540E+03   -0.20865E+03   -0.46522E+00  9230   0.174E+01    0.217E+00
DAV:   2    -0.208528213000E+03    0.12322E+00   -0.87527E-01  8750   0.134E+01    0.955E-01
DAV:   3    -0.208503775223E+03    0.24438E-01   -0.15503E-01  9240   0.691E+00    0.344E-01
DAV:   4    -0.208506654326E+03   -0.28791E-02   -0.65371E-02 10270   0.434E+00    0.173E-01
DAV:   5    -0.208506488536E+03    0.16579E-03   -0.65008E-03  9940   0.954E-01    0.110E-01
DAV:   6    -0.208505917890E+03    0.57065E-03   -0.18805E-03  9010   0.579E-01    0.441E-02
DAV:   7    -0.208505655413E+03    0.26248E-03   -0.38797E-04  8600   0.384E-01    0.225E-02
DAV:   8    -0.208505548961E+03    0.10645E-03   -0.69086E-05  7820   0.130E-01    0.100E-02
DAV:   9    -0.208505501404E+03    0.47557E-04   -0.15987E-05  5380   0.923E-02    0.285E-03
DAV:  10    -0.208505495629E+03    0.57748E-05   -0.68883E-06  4420   0.437E-02
   1 F= -.20850550E+03 E0= -.20850550E+03  d E =-.414570E-13
```

Its density was then held while many empty bands were found on other meshes. ε₂ is the sum of the squared dipoles of all the vertical transitions at each energy, broadened by Gaussians of 0.1 eV, since tetrahedra need too much memory in so large a cell. This treats electrons and holes as independent, so it has no excitons, no local fields and no transitions that need a phonon. These are the optical run's main settings.

```
ENCUT = 600
NBANDS = 234
ISMEAR = 0
SIGMA = 0.1
METAGGA = R2SCAN
LUSE_VDW = True
BPARAM = 11.95
CPARAM = 0.0093
ICHARG = 11
LOPTICS = True
OMEGAMAX = 120
NEDOS = 12001
CSHIFT = 1e-06
```

#### Convergence

On the 6×6×1 mesh VASP's real part begins with the static tensor:

```
  frequency dependent      REAL DIELECTRIC FUNCTION (independent particle, no local field effects) density-density
     E(ev)        X           Y           Z
    0.000000   10.552249   10.552256    6.934083
```

On the 9×9×1 mesh VASP's real part begins with the static tensor:

```
  frequency dependent      REAL DIELECTRIC FUNCTION (independent particle, no local field effects) density-density
     E(ev)        X           Y           Z
    0.000000    8.986512    8.986750    6.892979
```

| Mesh | Distinct points | Bands | Complete to (eV) | Least direct gap (eV) | ε₁(0) along x | Along y | Along z | Mean |
| --- | --- | --- | --- | --- | --- | --- | --- | --- |
| 6×6×1 | 20 | 240 | 23.07 | 0.724 | 10.542 | 10.542 | 6.932 | 9.339 |
| 9×9×1 | 41 | 240 | 22.84 | 0.724 | 8.981 | 8.981 | 6.891 | 8.285 |

A run is complete up to its top band's lowest level, measured from the valence top. VASP rounds the number of bands up to suit its processors, so two meshes can have unlike numbers. The finer mesh is the one used from here on. As a check, the static limit was also summed directly from the dipoles at the mesh's points, as ε = 1 + (8π e²/V) Σ w r²/ΔE, where r² is the squared dipole as a mean over x, y and z, with e² = 14.400 eV Å, V = 422.41 Å³ and w each point's weight with its spins. That gives 8.285, against 8.289 from VASP. Up to 20 eV, where both runs are complete, this sum is 9.288 on the coarser mesh and 8.233 on the finer. The table shows how this sum and the oscillator strengths build up with the transitions' energy.

| Up to (eV) | ε₁(0) so far | Electrons' worth of strength |
| --- | --- | --- |
| 1 | 1.070 | 0.01 |
| 2 | 1.668 | 0.58 |
| 3 | 2.074 | 1.42 |
| 4 | 3.481 | 6.96 |
| 5 | 5.282 | 17.86 |
| 6 | 6.433 | 28.47 |
| 7 | 7.146 | 37.56 |
| 8 | 7.586 | 45.05 |
| 10 | 7.934 | 53.38 |
| 12 | 8.079 | 58.59 |
| 14 | 8.147 | 62.07 |
| 16 | 8.185 | 64.70 |
| 18 | 8.214 | 67.24 |
| 20 | 8.233 | 69.35 |
| 22 | 8.248 | 71.33 |
| 24 | 8.257 | 72.77 |
| 26 | 8.264 | 74.16 |
| 28 | 8.269 | 75.32 |
| 30 | 8.274 | 76.44 |
| all | 8.285 | 82.08 |

A complete set of bands would give about the cell's 208 electrons, so 126 are missing, all in transitions above 22.84 eV. One electron's strength at the energy ΔE adds (4π e² ħ²/mV)/ΔE² = 3.26 eV²/ΔE² to the static permittivity. So the permittivity here is too low, by at most 126 × 3.26/22.84² = 0.79, and by less as far as those transitions lie higher.

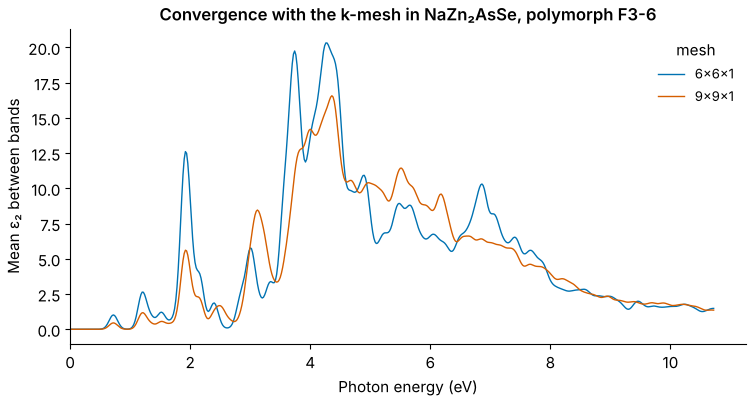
The mean ε₂ of transitions between bands on each k-mesh, as calculated, with no shift and no further smoothing.

#### The gap

The band edges were sought on the finer mesh and in a further run at the held density, at Γ and at the band edges' own points. These are VASP's levels in eV round the gap, where the edges and the least direct gap lie.

```
 k-point     1 :       0.0000    0.0000    0.0000
  band No.  band energies     occupation
    103       3.1508      2.00000
    104       3.1510      2.00000
    105       3.8751      0.00000
    106       4.3390      0.00000
```

So r²SCAN+rVV10 has the valence top at Γ and the conduction bottom at Γ, and its gap is 3.8751 − 3.1510 = 0.724 eV. The least direct gap is 0.724 eV, at Γ.

A semilocal functional tends to make gaps too narrow, so the levels were calculated again in the hybrid HSE06. A gap needs fewer k-points than a spectrum does. It was run at 500 eV on a 5×5×1 mesh, with the band edges' own points added at no weight where the mesh lacks them. r²SCAN was run first with the same settings and no rVV10, to give the starting orbitals and a gap to compare with.

```
 k-point     1 :       0.0000    0.0000    0.0000
  band No.  band energies     occupation
    103       3.1726      2.00000
    104       3.1729      2.00000
    105       3.9293      0.00000
    106       4.3803      0.00000
```

Its gap is 3.9293 − 3.1729 = 0.756 eV, and its least direct gap among these few points 0.756 eV. The hybrid then took these settings and cycles.

```
ENCUT = 500
NBANDS = 120
GGA = PE
LHFCALC = True
HFSCREEN = 0.20787
PRECFOCK = Fast
```

```
       N       E                     dE             d eps       ncg     rms          rms(c)
DAV:   1    -0.690668545228E+02   -0.69067E+02   -0.63705E+00  5064   0.325E+01    0.377E+00
DAV:   2    -0.691443982734E+02   -0.77544E-01   -0.91993E-01  4872   0.584E+00    0.308E+00
DAV:   3    -0.691288481161E+02    0.15550E-01   -0.43412E-02  4380   0.286E+00    0.228E+00
DAV:   4    -0.691230392048E+02    0.58089E-02   -0.13014E-02  4320   0.130E+00    0.161E+00
DAV:   5    -0.691203283300E+02    0.27109E-02   -0.23478E-03  3444   0.421E-01    0.116E+00
DAV:   6    -0.691187824832E+02    0.15458E-02   -0.61294E-04  2160   0.203E-01    0.843E-01
DAV:   7    -0.691179080220E+02    0.87446E-03   -0.43452E-04  1992   0.186E-01    0.618E-01
DAV:   8    -0.691174289066E+02    0.47912E-03   -0.41537E-04  2088   0.209E-01    0.442E-01
DAV:   9    -0.691171731258E+02    0.25578E-03   -0.33125E-04  1992   0.160E-01    0.321E-01
DAV:  10    -0.691170401336E+02    0.13299E-03   -0.27957E-04  1992   0.173E-01
   1 F= -.69117040E+02 E0= -.69117040E+02  d E =-.859869E-24
```

These are its levels at every point that was run.

```
 k-point     1 :       0.0000    0.0000    0.0000
  band No.  band energies     occupation
    103       2.9322      2.00000
    104       2.9324      2.00000
    105       4.0215      0.00000
    106       4.5695      0.00000
 k-point     2 :       0.2000    0.0000    0.0000
  band No.  band energies     occupation
    103       2.1251      2.00000
    104       2.2877      2.00000
    105       5.3755      0.00000
    106       5.6121      0.00000
 k-point     3 :       0.4000    0.0000    0.0000
  band No.  band energies     occupation
    103       1.3646      2.00000
    104       1.5149      2.00000
    105       4.7229      0.00000
    106       4.8663      0.00000
 k-point     4 :       0.0000    0.2000    0.0000
  band No.  band energies     occupation
    103       2.1250      2.00000
    104       2.2876      2.00000
    105       5.3755      0.00000
    106       5.6119      0.00000
 k-point     5 :       0.2000    0.2000    0.0000
  band No.  band energies     occupation
    103       1.3119      2.00000
    104       1.5107      2.00000
    105       5.6819      0.00000
    106       5.7143      0.00000
 k-point     6 :       0.4000    0.2000    0.0000
  band No.  band energies     occupation
    103       1.1485      2.00000
    104       1.1716      2.00000
    105       4.8962      0.00000
    106       5.2886      0.00000
 k-point     7 :      -0.4000    0.2000    0.0000
  band No.  band energies     occupation
    103       1.3231      2.00000
    104       1.5106      2.00000
    105       5.6798      0.00000
    106       5.7131      0.00000
 k-point     8 :      -0.2000    0.2000    0.0000
  band No.  band energies     occupation
    103       2.1251      2.00000
    104       2.2877      2.00000
    105       5.3663      0.00000
    106       5.6407      0.00000
 k-point     9 :       0.0000    0.4000    0.0000
  band No.  band energies     occupation
    103       1.3643      2.00000
    104       1.5147      2.00000
    105       4.7226      0.00000
    106       4.8665      0.00000
 k-point    10 :       0.2000    0.4000    0.0000
  band No.  band energies     occupation
    103       1.1490      2.00000
    104       1.1709      2.00000
    105       4.8958      0.00000
    106       5.2890      0.00000
 k-point    11 :       0.4000    0.4000    0.0000
  band No.  band energies     occupation
    103       1.1189      2.00000
    104       1.1829      2.00000
    105       4.8938      0.00000
    106       5.2882      0.00000
 k-point    12 :      -0.4000    0.4000    0.0000
  band No.  band energies     occupation
    103       1.3645      2.00000
    104       1.5149      2.00000
    105       4.7139      0.00000
    106       4.8509      0.00000
 k-point    13 :      -0.2000    0.4000    0.0000
  band No.  band energies     occupation
    103       1.3232      2.00000
    104       1.5103      2.00000
    105       5.6798      0.00000
    106       5.7132      0.00000
```

The valence top lies at Γ and the conduction bottom at Γ, so the gap is 4.0215 − 2.9324 = 1.089 eV. Among these points the least direct gap is 1.089 eV, at Γ. At the same settings the hybrid thus changes the gap by +0.333 eV. Those settings, with no rVV10, a lower cutoff and fewer points, take the gap from r²SCAN+rVV10's 0.724 to 0.756 eV, which no error bar here covers. Against the gap of the spectrum's own bands, HSE06's lies 1.0891 − 0.7241 = 0.3650 eV higher. Moving all their empty levels up by that puts their least direct gap at 0.724 + 0.365 = 1.09 eV.

For an error bar both were run again on a 4×4×1 mesh. First r²SCAN, then HSE06:

```
 k-point     1 :       0.0000    0.0000    0.0000
  band No.  band energies     occupation
    103       3.1809      2.00000
    104       3.1812      2.00000
    105       3.9366      0.00000
    106       4.3866      0.00000
```

```
 k-point     1 :       0.0000    0.0000    0.0000
  band No.  band energies     occupation
    103       2.9281      2.00000
    104       2.9282      2.00000
    105       4.0359      0.00000
    106       4.5848      0.00000
```

Here the gaps are 3.9366 − 3.1812 = 0.755 eV and 4.0359 − 2.9282 = 1.108 eV, so the hybrid's change is +0.352 eV. HSE06's gaps on the two meshes differ by |1.0891 − 1.1077| = 0.0186 eV.

Heavy atoms' orbitals make up part of the band edges, so r²SCAN was also run with spinors and spin–orbit coupling, self-consistently on a 4×4×1 mesh with the band edges' own points added. Without the coupling it gave edges that are already printed above. These are the edges with it, where each level holds one electron.

```
 k-point     1 :       0.0000    0.0000    0.0000
  band No.  band energies     occupation
    205       3.1154      1.00000
    206       3.1154      1.00000
    207       3.2700      1.00000
    208       3.2700      1.00000
    209       3.9372      0.00000
    210       3.9372      0.00000
    211       4.3868      0.00000
    212       4.3868      0.00000
```

The gap goes from 3.9366 − 3.1812 = 0.755 eV to 3.9372 − 3.2700 = 0.667 eV, a change of -0.088 eV. Added to HSE06's gap, that gives 1.00 eV. The spectrum below leaves the coupling out.

#### Which transitions are allowed

A transition's oscillator strength along an axis is f = ΔE |r|² / (ħ²/2m), with r the dipole between its two states, read from VASP's file WAVEDER. It is added up over degenerate levels, for one spin. ħ²/2m is 3.810 eV Å². Here and below, physical constants are CODATA's. V1 is the highest filled band and C1 the lowest empty one. Here a transition counts as allowed if f reaches 0.05 along some axis, as forbidden if it stays under 0.001, and as weak in between. These are the lowest at the points of the further run, among those from at most the 11 highest filled bands to at most the 7 lowest empty ones, with r²SCAN+rVV10's own energies.

At Γ:

| ΔE (eV) | From | To | r² along x, y, z (Å²) | f along x | f along y | f along z | Kind |
| --- | --- | --- | --- | --- | --- | --- | --- |
| 0.724 | V1+2 (As p 68%, Zn p 14% and Zn d 14%) | C1 (Zn s 42%, Se s 30% and As s 12%) | 3.6161, 3.6157, 0.0000 | 0.6874 | 0.6873 | 0.0000 | allowed |
| 0.877 | V3+4 (As p 67%, Zn p 14% and Zn d 14%) | C1 (Zn s 42%, Se s 30% and As s 12%) | 0.0002, 0.0000, 0.0001 | 0.0000 | 0.0000 | 0.0000 | forbidden |
| 1.188 | V1+2 (As p 68%, Zn p 14% and Zn d 14%) | C2 (Zn s 54% and Se s 21%) | 0.0179, 0.0203, 0.0001 | 0.0056 | 0.0063 | 0.0000 | weak |
| 1.201 | V5+6 (As p 67%, Zn p 16% and Zn d 14%) | C1 (Zn s 42%, Se s 30% and As s 12%) | 8.0932, 8.0937, 0.0000 | 2.5516 | 2.5518 | 0.0000 | allowed |
| 1.215 | V1+2 (As p 68%, Zn p 14% and Zn d 14%) | C3 (Zn s 54%, Se s 20% and Se p 10%) | 0.9406, 0.9370, 0.0000 | 0.3000 | 0.2989 | 0.0000 | allowed |
| 1.276 | V1+2 (As p 68%, Zn p 14% and Zn d 14%) | C4 (Zn s 63% and As s 24%) | 0.0000, 0.0000, 0.0000 | 0.0000 | 0.0000 | 0.0000 | forbidden |
| 1.341 | V3+4 (As p 67%, Zn p 14% and Zn d 14%) | C2 (Zn s 54% and Se s 21%) | 2.5502, 2.5499, 0.0000 | 0.8973 | 0.8972 | 0.0000 | allowed |
| 1.350 | V7+8 (As p 66%, Zn p 16% and Zn d 14%) | C1 (Zn s 42%, Se s 30% and As s 12%) | 0.0020, 0.0020, 0.0000 | 0.0007 | 0.0007 | 0.0000 | forbidden |
| 1.359 | V1+2 (As p 68%, Zn p 14% and Zn d 14%) | C5 (Zn s 45%, Se s 20% and As s 10%) | 0.0005, 0.0002, 0.0000 | 0.0002 | 0.0001 | 0.0000 | forbidden |
| 1.368 | V3+4 (As p 67%, Zn p 14% and Zn d 14%) | C3 (Zn s 54%, Se s 20% and Se p 10%) | 0.0454, 0.0444, 0.0000 | 0.0163 | 0.0159 | 0.0000 | weak |
| 1.428 | V3+4 (As p 67%, Zn p 14% and Zn d 14%) | C4 (Zn s 63% and As s 24%) | 0.0091, 0.0091, 0.0000 | 0.0034 | 0.0034 | 0.0000 | weak |
| 1.512 | V3+4 (As p 67%, Zn p 14% and Zn d 14%) | C5 (Zn s 45%, Se s 20% and As s 10%) | 3.9752, 3.9737, 0.0000 | 1.5775 | 1.5769 | 0.0000 | allowed |

The lowest transition, at Γ, goes from As p 68%, Zn p 14% and Zn d 14% to Zn s 42%, Se s 30% and As s 12%. It is allowed, with f = 0.687 along x.

#### The spectrum

These are rows of VASP's imaginary part, every 0.1 eV and then every 0.5, on the 9×9×1 mesh, from just under the gap, before any shift.

```
  frequency dependent IMAGINARY DIELECTRIC FUNCTION (independent particle, no local field effects) density-density
     E(ev)      X         Y         Z
    0.500000    0.004500    0.004468    0.000000
    0.600000    0.145539    0.144964    0.000000
    0.700000    0.639163    0.638624    0.000001
    0.800000    0.381171    0.382022    0.000006
    0.900000    0.031079    0.031218    0.000009
    1.000000    0.028843    0.028828    0.000002
    1.100000    0.595469    0.595268    0.000005
    1.200000    1.758826    1.758255    0.000010
    1.300000    1.079650    1.078897    0.000004
    1.400000    0.600132    0.599652    0.000001
    1.500000    0.823409    0.822330    0.000004
    1.600000    0.632496    0.628129    0.001900
    1.700000    0.685955    0.680817    0.128474
    1.800000    2.386163    2.384786    1.179670
    1.900000    7.378161    7.379179    1.470844
    2.000000    6.002481    6.006410    0.249027
    2.100000    3.581969    3.572633    0.005743
    2.200000    2.596852    2.590896    0.001221
    2.300000    1.099503    1.100971    0.049127
    2.400000    1.591108    1.613021    0.886366
    2.500000    0.752874    0.793241    3.406778
    2.600000    0.269090    0.250403    2.702281
    2.700000    0.248153    0.231939    1.229623
    2.800000    1.030817    1.026023    0.369830
    2.900000    3.908551    3.909304    0.355276
    3.000000    8.828666    8.843184    0.908699
    3.100000   11.481982   11.463928    1.576928
    3.200000    9.150320    9.168777    3.532153
    3.300000    5.335816    5.368118    5.315704
    3.400000    2.471965    2.478584    5.658410
    3.500000    2.464617    2.436464    6.130678
    3.600000    5.337492    5.329320    7.195687
    3.700000    9.789371    9.841113    8.891235
    3.800000   12.047887   12.009228   13.689403
    3.900000   14.197288   14.078067   11.392362
    4.000000   16.811583   16.463602    8.777286
    4.100000   15.929379   15.793044    9.411536
    4.200000   17.937156   18.264222    8.895739
    4.300000   18.828367   19.164168    9.773018
    4.400000   18.751684   19.413486   10.175794
    4.500000   13.524203   13.039288   10.789572
    4.600000   10.952736   10.697072    9.538085
    4.700000   11.822515   12.283455    7.216380
    4.800000   11.064165   10.911603    7.328055
    4.900000   11.558555   11.306220    7.728382
    5.000000   11.160302   11.231369    8.604146
    5.100000   10.924932   10.661399    8.870945
    5.200000   10.535103   10.503183    8.504838
    5.300000    9.996332   10.027653    7.499420
    5.400000   10.968957   11.186094    7.945673
    5.500000   12.028167   12.053265    9.840579
    5.600000   10.888308   10.652254   10.853665
    5.700000   10.110737   10.097640   10.209930
    5.800000    9.748789    9.720549    8.265588
    5.900000    9.128460    8.998082    8.340259
    6.000000    8.246632    8.571298    8.532710
    6.100000    9.059884    9.336527    8.340929
    6.200000    9.866479    9.746772    8.898919
    6.300000    8.100931    7.928631    7.673748
    6.400000    6.146346    5.946786    7.000078
    6.500000    5.845776    5.917164    7.473870
    6.600000    6.256206    6.352594    7.260657
    6.700000    5.971431    5.887230    7.623997
    6.800000    5.894442    5.996007    7.300900
    6.900000    5.988444    6.341839    6.653896
    7.000000    5.339132    5.331290    7.780137
    7.100000    4.985383    4.787506    8.424766
    7.200000    4.904578    4.805951    7.911458
    7.300000    5.262114    5.229454    6.677434
    7.400000    5.115637    5.261247    6.452423
    7.500000    4.266122    4.411517    5.821472
    7.600000    4.057856    3.897190    5.660474
    7.700000    4.097039    3.835288    5.734747
    7.800000    4.163344    4.123680    5.106656
    7.900000    4.229432    4.158933    4.666351
    8.000000    3.941550    3.841978    4.124294
    8.100000    3.629918    3.826435    3.147805
    8.200000    3.716934    4.009910    2.979836
    8.300000    3.633726    3.605941    2.974917
    8.400000    3.170713    3.183366    3.151386
    8.500000    2.562878    2.560546    3.216254
    8.600000    2.320638    2.253265    3.159200
    8.700000    2.311839    2.286053    2.825538
    8.800000    2.208850    2.233397    2.479600
    8.900000    2.237726    2.222308    2.496583
    9.000000    2.159996    2.110748    2.536305
    9.100000    1.894463    1.885371    2.404025
    9.200000    1.814142    1.791212    2.447817
    9.300000    1.779961    1.712176    2.265666
    9.400000    1.840161    1.795060    2.208810
    9.500000    1.680331    1.740375    2.076246
    9.600000    1.662888    1.707453    2.036018
    9.700000    1.805809    1.792164    2.056665
    9.800000    1.746071    1.822368    1.915208
    9.900000    1.813806    1.848732    1.922560
   10.000000    1.643236    1.568896    1.920911
   10.100000    1.570381    1.557309    2.019161
   10.200000    1.579258    1.612327    2.109741
   10.300000    1.498613    1.538657    2.061382
   10.400000    1.466193    1.486962    1.969164
   10.500000    1.327141    1.317748    1.826612
   10.600000    1.249855    1.210594    1.599587
   10.700000    1.292822    1.269492    1.523988
   11.000000    1.032162    1.089934    1.386492
   11.500000    0.906812    0.921397    1.141031
   12.000000    0.722898    0.723932    0.863696
   12.500000    0.704031    0.685680    0.842976
   13.000000    0.744658    0.748023    0.824386
   13.500000    0.546107    0.553648    0.594486
   14.000000    0.498700    0.504888    0.731347
   14.500000    0.431266    0.418999    0.533907
   15.000000    0.386463    0.378346    0.475368
   15.500000    0.419072    0.422151    0.474464
   16.000000    0.399627    0.408865    0.447245
   16.500000    0.387217    0.391600    0.427688
   17.000000    0.363829    0.369690    0.422638
   17.500000    0.319171    0.322283    0.381504
   18.000000    0.330401    0.326605    0.353685
   18.500000    0.282693    0.282776    0.345870
   19.000000    0.296216    0.304179    0.309381
   19.500000    0.259587    0.259605    0.278561
   20.000000    0.199940    0.201039    0.217536
   20.500000    0.199395    0.202085    0.255446
   21.000000    0.244808    0.246335    0.333515
   21.500000    0.230493    0.225621    0.270376
   22.000000    0.210922    0.206864    0.223185
   22.500000    0.162522    0.163257    0.167352
```

Every transition under 30 eV was moved up by the 0.365 eV that brings the gap to HSE06's, with its dipole kept, and ε₁ was found again. That takes the mean static permittivity from 8.28 to 7.68, with principal values from 6.49 to 8.28.

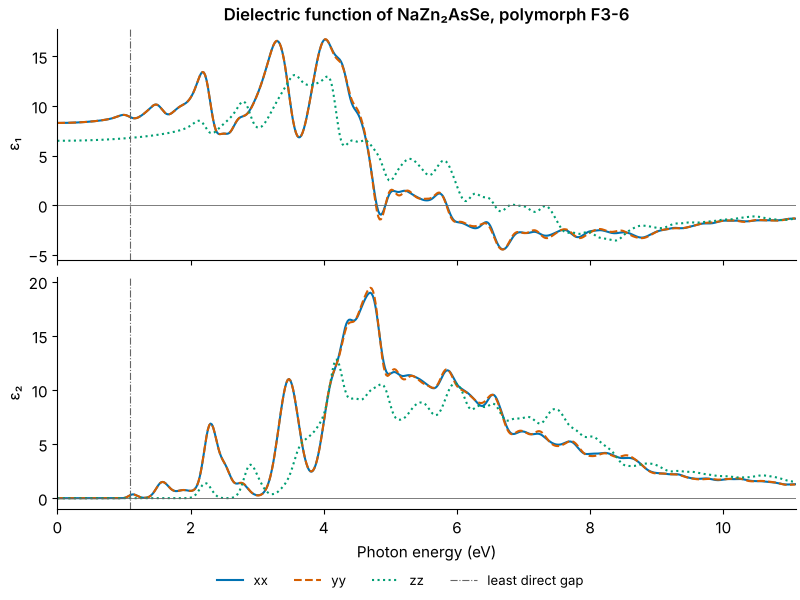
The real (top) and imaginary (bottom) diagonal parts of the dielectric tensor from independent transitions in r²SCAN+rVV10, moved up by 0.36 eV to HSE06's gap, smoothed by 0.05 eV.

The table gives the tensor that results, in the axes above, each value as a mean over 0.02 eV. The complex index is n + ik = √ε, the absorption coefficient is α = 4πk/λ, and the reflectance face on is |(√ε − 1)/(√ε + 1)|². In the table n, k and α are those of the mean of the tensor's diagonal, and R is the mean over its three principal polarisations.

| Energy (eV) | ε₁ xx | ε₁ yy | ε₁ zz | ε₁ xz | ε₂ xx | ε₂ yy | ε₂ zz | ε₂ xz | n | k | α (1/µm) | R (%) |
| --- | --- | --- | --- | --- | --- | --- | --- | --- | --- | --- | --- | --- |
| 0.0 | 8.28 | 8.28 | 6.49 | 0.00 | 0.00 | 0.00 | 0.00 | 0.00 | 2.772 | 0.000 | 0.00 | 22.0 |
| 0.1 | 8.29 | 8.29 | 6.49 | 0.00 | 0.00 | 0.00 | 0.00 | 0.00 | 2.773 | 0.000 | 0.00 | 22.0 |
| 0.2 | 8.30 | 8.30 | 6.49 | 0.00 | 0.00 | 0.00 | 0.00 | 0.00 | 2.775 | 0.000 | 0.00 | 22.0 |
| 0.3 | 8.33 | 8.33 | 6.51 | 0.00 | 0.00 | 0.00 | 0.00 | 0.00 | 2.779 | 0.000 | 0.00 | 22.1 |
| 0.4 | 8.37 | 8.37 | 6.52 | 0.00 | 0.00 | 0.00 | 0.00 | 0.00 | 2.784 | 0.000 | 0.00 | 22.1 |
| 0.5 | 8.42 | 8.42 | 6.54 | 0.00 | 0.00 | 0.00 | 0.00 | 0.00 | 2.792 | 0.000 | 0.00 | 22.2 |
| 0.6 | 8.49 | 8.49 | 6.57 | 0.00 | 0.00 | 0.00 | 0.00 | 0.00 | 2.801 | 0.000 | 0.00 | 22.4 |
| 0.7 | 8.58 | 8.58 | 6.60 | 0.00 | 0.00 | 0.00 | 0.00 | 0.00 | 2.814 | 0.000 | 0.00 | 22.5 |
| 0.8 | 8.70 | 8.70 | 6.63 | 0.00 | 0.00 | 0.00 | 0.00 | 0.00 | 2.831 | 0.000 | 0.00 | 22.7 |
| 0.9 | 8.91 | 8.91 | 6.67 | 0.00 | 0.00 | 0.00 | 0.00 | 0.00 | 2.858 | 0.000 | 0.00 | 23.1 |
| 1.0 | 9.18 | 9.18 | 6.72 | 0.00 | 0.00 | 0.00 | 0.00 | 0.00 | 2.892 | 0.000 | 0.00 | 23.5 |
| 1.1 | 8.82 | 8.82 | 6.78 | 0.00 | 0.66 | 0.66 | 0.00 | 0.00 | 2.854 | 0.077 | 0.86 | 23.1 |
| 1.2 | 8.73 | 8.73 | 6.84 | 0.00 | 0.18 | 0.18 | 0.00 | 0.00 | 2.846 | 0.021 | 0.26 | 22.9 |
| 1.3 | 9.20 | 9.20 | 6.91 | 0.00 | 0.01 | 0.01 | 0.00 | 0.00 | 2.904 | 0.001 | 0.01 | 23.7 |
| 1.4 | 9.82 | 9.82 | 6.99 | 0.00 | 0.11 | 0.11 | 0.00 | 0.00 | 2.979 | 0.012 | 0.17 | 24.5 |
| 1.5 | 10.34 | 10.34 | 7.08 | 0.00 | 1.09 | 1.09 | 0.00 | 0.00 | 3.044 | 0.119 | 1.81 | 25.4 |
| 1.6 | 9.27 | 9.27 | 7.19 | 0.00 | 1.67 | 1.67 | 0.00 | 0.00 | 2.934 | 0.190 | 3.08 | 24.3 |
| 1.7 | 9.11 | 9.11 | 7.31 | 0.00 | 0.81 | 0.81 | 0.00 | 0.00 | 2.918 | 0.092 | 1.59 | 23.9 |
| 1.8 | 9.80 | 9.80 | 7.46 | 0.00 | 0.59 | 0.59 | 0.00 | 0.00 | 3.004 | 0.065 | 1.19 | 24.9 |
| 1.9 | 10.11 | 10.11 | 7.66 | 0.00 | 0.83 | 0.83 | 0.00 | 0.00 | 3.050 | 0.091 | 1.74 | 25.5 |
| 2.0 | 10.72 | 10.72 | 7.98 | 0.00 | 0.63 | 0.62 | 0.01 | 0.00 | 3.132 | 0.067 | 1.35 | 26.5 |
| 2.1 | 12.22 | 12.23 | 8.58 | 0.00 | 0.84 | 0.84 | 0.36 | 0.00 | 3.320 | 0.103 | 2.19 | 28.6 |
| 2.2 | 14.19 | 14.19 | 8.26 | 0.00 | 4.00 | 4.00 | 1.60 | 0.00 | 3.524 | 0.454 | 10.12 | 31.2 |
| 2.3 | 10.11 | 10.11 | 7.02 | 0.00 | 7.87 | 7.87 | 0.98 | 0.00 | 3.141 | 0.887 | 20.68 | 29.7 |
| 2.4 | 6.75 | 6.75 | 7.57 | 0.00 | 4.74 | 4.73 | 0.08 | 0.00 | 2.714 | 0.587 | 14.27 | 24.3 |
| 2.5 | 7.39 | 7.39 | 8.20 | 0.01 | 3.44 | 3.43 | 0.00 | 0.00 | 2.798 | 0.409 | 10.37 | 23.9 |
| 2.6 | 7.09 | 7.11 | 8.78 | 0.01 | 1.87 | 1.86 | 0.00 | 0.00 | 2.777 | 0.224 | 5.91 | 22.6 |
| 2.7 | 8.78 | 8.80 | 9.71 | 0.02 | 1.24 | 1.25 | 0.15 | 0.00 | 3.019 | 0.146 | 3.99 | 25.4 |
| 2.8 | 8.88 | 8.89 | 10.85 | 0.03 | 1.46 | 1.50 | 1.71 | 0.02 | 3.099 | 0.251 | 7.12 | 26.4 |
| 2.9 | 9.60 | 9.55 | 8.97 | 0.00 | 0.53 | 0.54 | 3.57 | 0.05 | 3.072 | 0.252 | 7.40 | 26.5 |
| 3.0 | 11.05 | 11.04 | 7.64 | -0.03 | 0.23 | 0.20 | 2.12 | 0.03 | 3.151 | 0.135 | 4.09 | 27.0 |
| 3.1 | 12.92 | 12.92 | 8.03 | -0.02 | 0.39 | 0.38 | 0.88 | 0.00 | 3.361 | 0.082 | 2.56 | 29.0 |
| 3.2 | 15.34 | 15.35 | 9.24 | 0.00 | 1.74 | 1.72 | 0.31 | 0.00 | 3.652 | 0.172 | 5.59 | 32.1 |
| 3.3 | 17.00 | 17.03 | 10.53 | -0.01 | 5.46 | 5.46 | 0.47 | 0.00 | 3.885 | 0.489 | 16.35 | 35.1 |
| 3.4 | 15.23 | 15.22 | 11.62 | 0.00 | 9.95 | 9.97 | 1.15 | 0.01 | 3.854 | 0.911 | 31.40 | 36.8 |
| 3.5 | 9.90 | 9.92 | 12.88 | 0.02 | 11.56 | 11.54 | 2.11 | 0.00 | 3.512 | 1.196 | 42.44 | 36.9 |
| 3.6 | 6.48 | 6.49 | 13.20 | 0.01 | 7.98 | 8.02 | 4.46 | 0.06 | 3.146 | 1.084 | 39.55 | 32.8 |
| 3.7 | 7.34 | 7.34 | 12.17 | -0.03 | 3.88 | 3.89 | 5.34 | 0.09 | 3.075 | 0.710 | 26.63 | 27.7 |
| 3.8 | 10.74 | 10.72 | 12.06 | -0.14 | 2.12 | 2.15 | 5.80 | 0.07 | 3.379 | 0.497 | 19.13 | 30.5 |
| 3.9 | 14.69 | 14.64 | 12.30 | -0.20 | 3.21 | 3.21 | 6.44 | -0.06 | 3.768 | 0.569 | 22.48 | 34.9 |
| 4.0 | 17.04 | 17.07 | 12.58 | -0.10 | 6.95 | 6.88 | 7.49 | -0.25 | 4.042 | 0.879 | 35.63 | 38.3 |
| 4.1 | 16.06 | 16.07 | 13.44 | 0.11 | 10.95 | 11.09 | 10.56 | -0.21 | 4.115 | 1.320 | 54.87 | 41.0 |
| 4.2 | 14.79 | 14.53 | 8.40 | 0.17 | 12.27 | 12.26 | 13.76 | -0.10 | 3.905 | 1.634 | 69.58 | 42.0 |
| 4.3 | 14.27 | 14.15 | 5.46 | 0.28 | 15.47 | 15.10 | 10.09 | 0.03 | 3.804 | 1.781 | 77.64 | 41.9 |
| 4.4 | 10.18 | 10.54 | 6.72 | 0.04 | 16.68 | 16.40 | 9.02 | 0.38 | 3.599 | 1.950 | 86.96 | 41.6 |
| 4.5 | 9.59 | 9.96 | 6.23 | -0.35 | 16.37 | 16.47 | 9.27 | 0.01 | 3.539 | 1.983 | 90.45 | 41.7 |
| 4.6 | 7.66 | 7.85 | 6.68 | 0.02 | 18.20 | 18.49 | 9.02 | -0.28 | 3.488 | 2.184 | 101.84 | 43.1 |
| 4.7 | 4.43 | 4.59 | 6.14 | 0.17 | 19.38 | 19.84 | 10.06 | 0.00 | 3.335 | 2.463 | 117.33 | 45.5 |
| 4.8 | -0.84 | -1.57 | 5.30 | 0.07 | 17.27 | 17.67 | 10.25 | 0.03 | 2.833 | 2.658 | 129.32 | 47.5 |
| 4.9 | -0.87 | -1.06 | 3.69 | 0.02 | 11.85 | 11.20 | 10.81 | 0.10 | 2.438 | 2.315 | 114.96 | 43.8 |
| 5.0 | 1.73 | 2.14 | 2.02 | -0.04 | 11.45 | 11.59 | 8.45 | 0.01 | 2.514 | 2.087 | 105.78 | 39.6 |
| 5.1 | 1.16 | 0.76 | 3.50 | -0.02 | 11.63 | 11.96 | 7.15 | -0.02 | 2.471 | 2.073 | 107.17 | 39.1 |
| 5.2 | 1.57 | 1.34 | 4.30 | 0.07 | 11.18 | 10.67 | 7.27 | -0.05 | 2.490 | 1.949 | 102.71 | 37.6 |
| 5.3 | 1.19 | 1.46 | 4.81 | 0.08 | 11.44 | 11.46 | 8.09 | 0.11 | 2.561 | 2.017 | 108.36 | 39.0 |
| 5.4 | 0.84 | 0.66 | 4.24 | -0.10 | 11.13 | 11.04 | 8.77 | 0.08 | 2.491 | 2.071 | 113.33 | 39.8 |
| 5.5 | 0.46 | 0.64 | 3.43 | 0.00 | 10.72 | 10.52 | 8.92 | -0.06 | 2.416 | 2.081 | 115.99 | 39.8 |
| 5.6 | 0.45 | 0.57 | 2.82 | 0.02 | 10.27 | 10.33 | 8.04 | 0.09 | 2.335 | 2.044 | 115.99 | 38.9 |
| 5.7 | 1.19 | 1.33 | 3.82 | -0.04 | 10.06 | 10.09 | 7.48 | 0.02 | 2.404 | 1.915 | 110.63 | 37.0 |
| 5.8 | 1.05 | 1.00 | 4.72 | -0.03 | 11.66 | 11.92 | 8.63 | 0.07 | 2.572 | 2.088 | 122.72 | 40.1 |
| 5.9 | -1.11 | -1.36 | 3.82 | -0.12 | 11.87 | 11.80 | 10.43 | -0.01 | 2.431 | 2.337 | 139.76 | 44.1 |
| 6.0 | -1.77 | -1.73 | 1.90 | -0.01 | 10.35 | 10.14 | 10.71 | -0.07 | 2.223 | 2.339 | 142.26 | 44.4 |
| 6.1 | -1.81 | -1.71 | 0.22 | -0.03 | 10.03 | 9.99 | 9.63 | 0.07 | 2.103 | 2.350 | 145.29 | 44.6 |
| 6.2 | -2.20 | -2.10 | 0.77 | -0.16 | 9.54 | 9.47 | 7.87 | -0.07 | 1.983 | 2.259 | 141.98 | 43.3 |
| 6.3 | -2.43 | -2.15 | 1.29 | 0.01 | 8.83 | 8.88 | 8.65 | -0.20 | 1.970 | 2.230 | 142.41 | 43.3 |
| 6.4 | -1.77 | -1.77 | 0.68 | 0.11 | 8.30 | 8.70 | 8.30 | -0.02 | 1.941 | 2.172 | 140.92 | 42.2 |
| 6.5 | -1.76 | -2.07 | 0.82 | -0.02 | 9.63 | 9.68 | 8.71 | -0.04 | 2.048 | 2.280 | 150.21 | 43.5 |
| 6.6 | -3.96 | -4.08 | -0.54 | 0.09 | 9.34 | 9.20 | 8.62 | -0.11 | 1.822 | 2.486 | 166.28 | 48.5 |
| 6.7 | -4.66 | -4.70 | -0.63 | 0.17 | 7.38 | 7.23 | 7.21 | 0.00 | 1.529 | 2.380 | 161.63 | 49.4 |
| 6.8 | -3.65 | -3.47 | 0.17 | 0.11 | 5.81 | 5.67 | 7.18 | 0.13 | 1.470 | 2.116 | 145.86 | 46.0 |
| 6.9 | -2.68 | -2.57 | -0.10 | -0.02 | 6.04 | 6.22 | 7.40 | 0.15 | 1.583 | 2.070 | 144.78 | 43.1 |
| 7.0 | -2.78 | -2.87 | -0.01 | -0.12 | 6.23 | 6.23 | 7.39 | 0.08 | 1.581 | 2.093 | 148.53 | 43.6 |
| 7.1 | -2.80 | -2.68 | -0.52 | -0.09 | 5.84 | 5.75 | 7.57 | -0.05 | 1.532 | 2.085 | 150.02 | 44.0 |
| 7.2 | -2.63 | -2.44 | -0.79 | -0.02 | 6.03 | 6.26 | 6.95 | -0.05 | 1.541 | 2.081 | 151.86 | 43.3 |
| 7.3 | -3.13 | -3.36 | 0.03 | 0.00 | 5.74 | 6.01 | 6.91 | -0.04 | 1.487 | 2.090 | 154.63 | 44.7 |
| 7.4 | -3.04 | -3.28 | -0.34 | 0.06 | 5.18 | 5.07 | 8.12 | -0.06 | 1.465 | 2.090 | 156.72 | 46.0 |
| 7.5 | -2.70 | -2.73 | -1.57 | 0.10 | 4.90 | 4.76 | 8.33 | 0.05 | 1.432 | 2.094 | 159.18 | 45.7 |
| 7.6 | -2.42 | -2.37 | -2.78 | -0.03 | 5.01 | 4.91 | 7.58 | 0.12 | 1.384 | 2.107 | 162.30 | 45.4 |
| 7.7 | -2.73 | -2.60 | -2.75 | -0.09 | 5.36 | 5.38 | 6.53 | 0.02 | 1.354 | 2.127 | 166.00 | 46.3 |
| 7.8 | -3.33 | -3.34 | -2.88 | -0.05 | 4.82 | 5.02 | 6.32 | -0.03 | 1.240 | 2.173 | 171.79 | 49.4 |
| 7.9 | -3.01 | -3.26 | -2.83 | -0.02 | 4.04 | 4.09 | 5.58 | -0.01 | 1.107 | 2.064 | 165.27 | 49.6 |
| 8.0 | -2.58 | -2.74 | -2.60 | -0.06 | 4.14 | 3.88 | 5.75 | -0.04 | 1.152 | 1.991 | 161.46 | 46.8 |
| 8.1 | -2.54 | -2.40 | -3.23 | 0.01 | 4.08 | 3.90 | 5.54 | -0.08 | 1.127 | 1.999 | 164.10 | 47.1 |
| 8.2 | -2.53 | -2.44 | -3.35 | 0.05 | 4.22 | 4.21 | 4.93 | -0.04 | 1.111 | 2.002 | 166.39 | 47.3 |
| 8.3 | -2.79 | -2.73 | -3.46 | 0.02 | 4.11 | 4.03 | 4.54 | 0.00 | 1.045 | 2.022 | 170.07 | 49.4 |
| 8.4 | -2.85 | -2.62 | -3.66 | 0.01 | 3.79 | 3.74 | 3.80 | -0.04 | 0.951 | 1.987 | 169.18 | 50.8 |
| 8.5 | -2.69 | -2.52 | -3.04 | 0.09 | 3.68 | 3.96 | 2.99 | -0.02 | 0.932 | 1.902 | 163.88 | 49.6 |
| 8.6 | -2.84 | -3.03 | -2.50 | 0.06 | 3.75 | 3.93 | 2.98 | 0.05 | 0.929 | 1.911 | 166.61 | 49.7 |
| 8.7 | -3.19 | -3.27 | -2.14 | 0.00 | 3.52 | 3.49 | 2.98 | 0.05 | 0.874 | 1.905 | 167.99 | 50.8 |
| 8.8 | -3.32 | -3.37 | -2.05 | 0.00 | 2.91 | 2.94 | 3.20 | 0.01 | 0.800 | 1.885 | 168.08 | 52.7 |
| 8.9 | -2.99 | -3.06 | -2.14 | 0.02 | 2.45 | 2.40 | 3.22 | 0.04 | 0.743 | 1.811 | 163.36 | 53.4 |
| 9.0 | -2.65 | -2.64 | -2.31 | -0.02 | 2.31 | 2.25 | 3.07 | 0.05 | 0.727 | 1.750 | 159.63 | 52.3 |
| 9.1 | -2.50 | -2.47 | -2.32 | -0.03 | 2.31 | 2.30 | 2.72 | 0.01 | 0.712 | 1.713 | 158.02 | 51.6 |
| 9.2 | -2.35 | -2.38 | -2.03 | -0.01 | 2.18 | 2.20 | 2.42 | 0.00 | 0.687 | 1.651 | 153.94 | 50.7 |
| 9.3 | -2.27 | -2.31 | -1.80 | 0.00 | 2.26 | 2.22 | 2.56 | 0.03 | 0.721 | 1.626 | 153.30 | 48.7 |
| 9.4 | -2.36 | -2.34 | -1.84 | -0.05 | 2.05 | 2.01 | 2.44 | 0.04 | 0.669 | 1.621 | 154.48 | 50.8 |
| 9.5 | -2.17 | -2.17 | -1.70 | -0.06 | 1.86 | 1.86 | 2.46 | -0.02 | 0.658 | 1.564 | 150.59 | 49.8 |
| 9.6 | -1.99 | -2.00 | -1.79 | -0.02 | 1.77 | 1.74 | 2.38 | -0.05 | 0.642 | 1.530 | 148.82 | 49.5 |
| 9.7 | -1.82 | -1.79 | -1.69 | 0.00 | 1.83 | 1.75 | 2.24 | -0.04 | 0.654 | 1.481 | 145.64 | 47.2 |
| 9.8 | -1.87 | -1.77 | -1.66 | 0.02 | 1.81 | 1.80 | 2.18 | -0.03 | 0.652 | 1.480 | 146.99 | 47.2 |
| 9.9 | -1.73 | -1.69 | -1.56 | 0.04 | 1.63 | 1.70 | 2.05 | 0.00 | 0.626 | 1.433 | 143.78 | 46.9 |
| 10.0 | -1.53 | -1.55 | -1.44 | 0.01 | 1.73 | 1.74 | 2.05 | 0.03 | 0.660 | 1.394 | 141.27 | 44.0 |
| 10.1 | -1.60 | -1.55 | -1.46 | -0.01 | 1.78 | 1.78 | 2.01 | 0.02 | 0.661 | 1.404 | 143.75 | 44.2 |
| 10.2 | -1.53 | -1.54 | -1.33 | -0.02 | 1.76 | 1.86 | 1.90 | 0.00 | 0.666 | 1.383 | 142.98 | 43.2 |
| 10.3 | -1.64 | -1.73 | -1.25 | -0.01 | 1.77 | 1.75 | 1.92 | 0.00 | 0.648 | 1.400 | 146.19 | 44.6 |
| 10.4 | -1.62 | -1.60 | -1.15 | -0.02 | 1.60 | 1.53 | 1.93 | -0.03 | 0.622 | 1.357 | 143.06 | 44.7 |
| 10.5 | -1.52 | -1.47 | -1.13 | 0.03 | 1.58 | 1.59 | 2.06 | -0.03 | 0.649 | 1.340 | 142.58 | 43.0 |
| 10.6 | -1.53 | -1.52 | -1.26 | 0.02 | 1.56 | 1.60 | 2.13 | 0.01 | 0.647 | 1.363 | 146.45 | 43.9 |
| 10.7 | -1.52 | -1.54 | -1.39 | 0.00 | 1.49 | 1.52 | 2.03 | 0.01 | 0.615 | 1.364 | 147.96 | 45.4 |
| 10.8 | -1.54 | -1.57 | -1.46 | 0.00 | 1.44 | 1.44 | 1.93 | 0.00 | 0.587 | 1.367 | 149.62 | 46.9 |
| 10.9 | -1.48 | -1.52 | -1.52 | -0.01 | 1.27 | 1.24 | 1.74 | 0.01 | 0.530 | 1.337 | 147.73 | 49.1 |
| 11.0 | -1.34 | -1.34 | -1.42 | -0.01 | 1.27 | 1.23 | 1.56 | -0.01 | 0.528 | 1.283 | 143.05 | 47.1 |
| 11.5 | -1.10 | -1.17 | -1.16 | 0.01 | 1.13 | 1.10 | 1.46 | 0.02 | 0.518 | 1.187 | 138.40 | 44.5 |
| 12.0 | -1.12 | -1.12 | -1.12 | -0.02 | 0.76 | 0.78 | 1.08 | 0.01 | 0.388 | 1.128 | 137.23 | 51.9 |
| 12.5 | -0.69 | -0.69 | -0.74 | 0.00 | 0.71 | 0.73 | 0.90 | -0.03 | 0.416 | 0.938 | 118.85 | 42.5 |
| 13.0 | -0.56 | -0.54 | -0.63 | -0.01 | 0.67 | 0.69 | 0.77 | 0.01 | 0.411 | 0.864 | 113.78 | 39.9 |
| 13.5 | -0.51 | -0.50 | -0.53 | 0.00 | 0.72 | 0.73 | 0.81 | 0.00 | 0.445 | 0.844 | 115.51 | 36.5 |
| 14.0 | -0.42 | -0.43 | -0.33 | -0.01 | 0.56 | 0.57 | 0.54 | -0.01 | 0.378 | 0.734 | 104.10 | 37.9 |
| 14.5 | -0.32 | -0.33 | -0.32 | 0.01 | 0.45 | 0.46 | 0.62 | -0.01 | 0.375 | 0.680 | 99.91 | 36.7 |
| 15.0 | -0.18 | -0.17 | -0.20 | -0.01 | 0.43 | 0.42 | 0.51 | 0.00 | 0.393 | 0.579 | 88.08 | 31.0 |
| 15.5 | -0.05 | -0.04 | -0.07 | -0.01 | 0.40 | 0.39 | 0.47 | 0.00 | 0.432 | 0.490 | 76.94 | 24.6 |
| 16.0 | 0.00 | 0.00 | 0.01 | 0.00 | 0.42 | 0.40 | 0.43 | 0.00 | 0.458 | 0.454 | 73.70 | 21.5 |
| 16.5 | 0.07 | 0.06 | 0.08 | 0.01 | 0.40 | 0.40 | 0.46 | 0.00 | 0.497 | 0.423 | 70.71 | 17.9 |
| 17.0 | 0.10 | 0.10 | 0.11 | 0.00 | 0.41 | 0.42 | 0.47 | 0.00 | 0.523 | 0.413 | 71.22 | 16.0 |
| 17.5 | 0.10 | 0.10 | 0.12 | 0.00 | 0.35 | 0.34 | 0.39 | 0.00 | 0.493 | 0.368 | 65.23 | 16.7 |
| 18.0 | 0.17 | 0.17 | 0.19 | 0.00 | 0.32 | 0.32 | 0.36 | 0.00 | 0.526 | 0.317 | 57.88 | 13.4 |
| 18.5 | 0.18 | 0.18 | 0.21 | 0.00 | 0.31 | 0.31 | 0.37 | 0.00 | 0.533 | 0.307 | 57.65 | 12.8 |
| 19.0 | 0.27 | 0.27 | 0.22 | 0.00 | 0.28 | 0.28 | 0.34 | 0.00 | 0.568 | 0.266 | 51.15 | 10.2 |
| 19.5 | 0.26 | 0.26 | 0.26 | 0.00 | 0.28 | 0.28 | 0.30 | 0.00 | 0.570 | 0.251 | 49.53 | 9.8 |
| 20.0 | 0.27 | 0.26 | 0.28 | 0.00 | 0.25 | 0.25 | 0.27 | 0.00 | 0.565 | 0.225 | 45.69 | 9.6 |
| 20.5 | 0.35 | 0.35 | 0.37 | 0.00 | 0.21 | 0.20 | 0.23 | 0.00 | 0.621 | 0.171 | 35.56 | 6.5 |
| 21.0 | 0.42 | 0.42 | 0.42 | 0.00 | 0.23 | 0.23 | 0.29 | 0.00 | 0.674 | 0.183 | 39.05 | 4.9 |
| 21.5 | 0.41 | 0.40 | 0.35 | 0.00 | 0.25 | 0.25 | 0.32 | 0.00 | 0.655 | 0.207 | 45.17 | 5.9 |
| 22.0 | 0.38 | 0.38 | 0.36 | 0.00 | 0.22 | 0.22 | 0.27 | 0.00 | 0.638 | 0.184 | 41.10 | 6.1 |
| 22.5 | 0.39 | 0.39 | 0.35 | 0.00 | 0.19 | 0.19 | 0.20 | 0.00 | 0.635 | 0.153 | 34.93 | 5.8 |
| 23.0 | 0.43 | 0.43 | 0.42 | 0.00 | 0.15 | 0.15 | 0.15 | 0.00 | 0.663 | 0.116 | 26.98 | 4.6 |

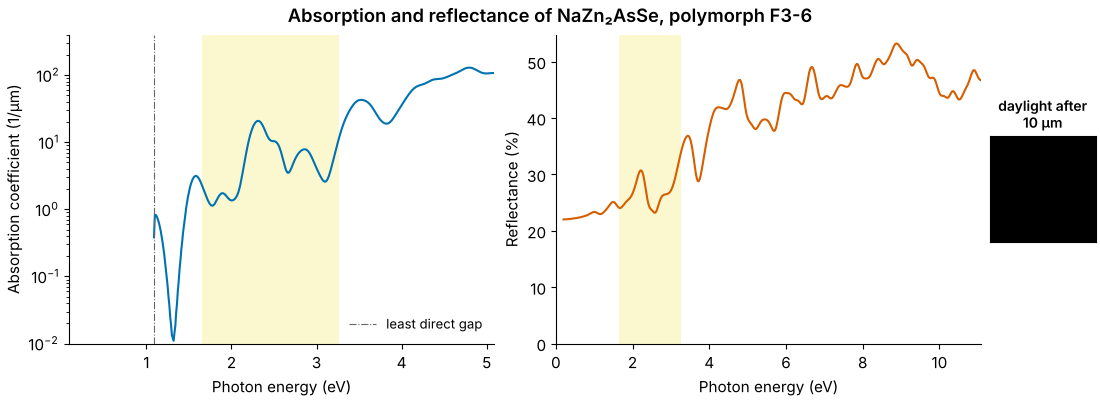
The absorption coefficient of the mean permittivity (left), and the reflectance face on as a mean over polarisations, smoothed by 0.05 eV (middle), moved up by 0.36 eV to HSE06's gap. Yellow marks the visible range. The square is the colour of daylight after 10 µm of the crystal, with no loss to reflection.

Daylight that has passed 10 µm of the crystal has the CIELAB coordinates L* 0, a* 0, b* 0, which is black. With no shift it has L* 0, a* 0, b* 0, which is black. Daylight and the eye are the CIE's standards, D65 and the observer of 1931.

These are the most prominent peaks of the mean ε₂ between bands below 11 eV, after smoothing by 0.1 eV. The shares are those of the transitions within 0.25 eV of each, by the shells on which they start and end.

| Energy (eV) | ε₂ | Largest shares |
| --- | --- | --- |
| 1.60 | 0.78 | As p → Zn s 31% and As p → Se s 18% |
| 2.32 | 3.94 | As p → Zn s 34% and As p → As s 17% |
| 3.50 | 7.16 | Se p → Zn s 24% and As p → Zn s 11% |
| 4.68 | 15.41 | Se p → Zn s 12% and As p → Zn s 10% |

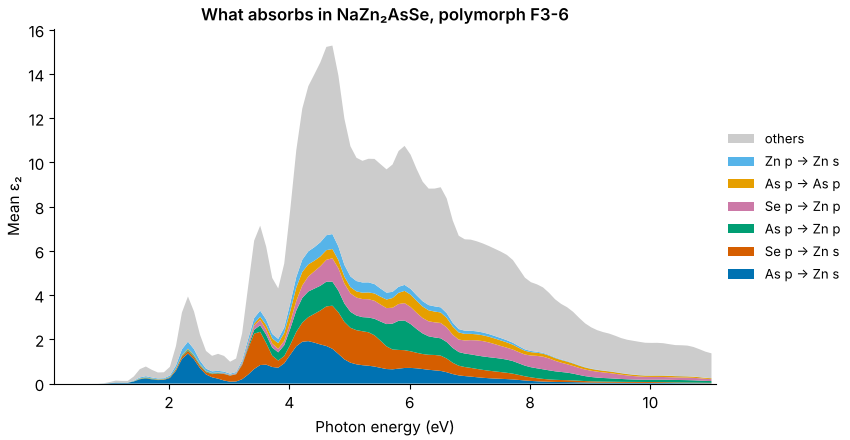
The mean ε₂, moved up by 0.36 eV to HSE06's gap, smoothed by 0.1 eV and split by the shells on which its transitions start and end. The shares are those at the coarser mesh's points, by the states' weights in the atoms' spheres.

#### Energy loss and films

A fast electron loses energy in proportion to −Im(1/ε), which peaks at a plasmon, where ε₁ passes through zero. A peak at which ε₁ stays far from zero comes from transitions between bands, and the main plasmon can lie above the range shown. Local fields, which are left out, move such peaks, and transitions above 30 eV count here only by their static part.

A free-standing film of thickness d passes the share |(1 − r²) e^(iδ) / (1 − r² e^(2iδ))|² of the light, with r = (√ε − 1)/(√ε + 1) and δ = 2π √ε d/λ. The table gives it in %, for the mean permittivity.

| Wavelength (nm) | 50 nm | 200 nm | 1000 nm |
| --- | --- | --- | --- |
| 193 | 0.1 | 0.0 | 0.0 |
| 248 | 0.3 | 0.0 | 0.0 |
| 355 | 6.1 | 0.0 | 0.0 |
| 405 | 51.2 | 29.3 | 3.0 |
| 486 | 30.9 | 9.6 | 0.0 |
| 589 | 29.3 | 29.1 | 4.6 |
| 656 | 33.4 | 49.4 | 9.5 |
| 1064 | 52.4 | 80.6 | 31.2 |
| 1550 | 68.9 | 53.7 | 45.3 |
| 2500 | 85.1 | 41.0 | 60.2 |

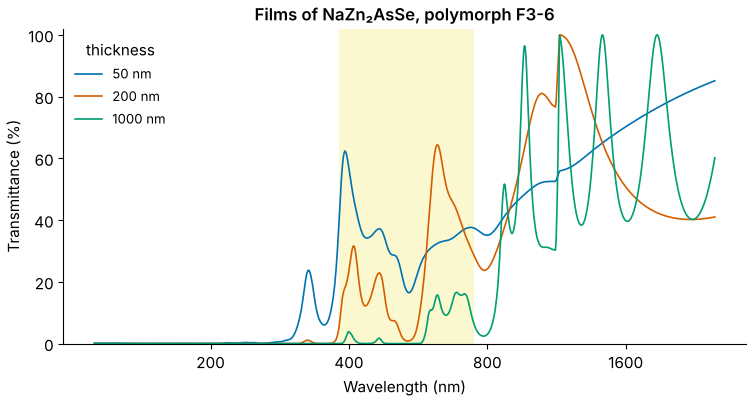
The transmittance of free-standing films of fine grains, with their interference fringes, moved up by 0.36 eV to HSE06's gap. Yellow marks the visible range.

#### Refractive index

Under the gap the principal indices are the roots of the tensor's eigenvalues, and the birefringence is the greatest less the least. The lattice's part, which lowers the index in the infrared, is left out.

| Wavelength (nm) | Least | Middle | Greatest | Mean | Birefringence |
| --- | --- | --- | --- | --- | --- |
| 1550 | 2.575 | 2.950 | 2.950 | 2.825 | 0.375 |
| 2500 | 2.557 | 2.901 | 2.901 | 2.787 | 0.344 |
| 5000 | 2.549 | 2.883 | 2.884 | 2.772 | 0.334 |

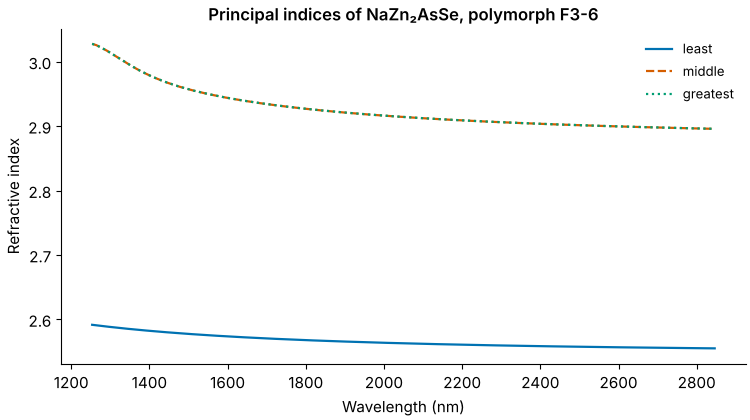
The three principal refractive indices where the crystal doesn't absorb by direct transitions, moved up by 0.36 eV to HSE06's gap. The lattice's part is left out.

Up to 0.82 eV the mean permittivity fits Sellmeier's form n² = 6.5209 + 1.1636 λ²/(λ² − 0.52597), with λ in µm, and misses by 8.8e-04 as a root mean square. From it come the group index, n − λ dn/dλ, and the dispersion of the group velocity, λ³/(2πc²) d²n/dλ². The lattice's part, which turns the dispersion negative in the infrared, is left out.

| Wavelength (nm) | Index | Group index | Dispersion (fs²/mm) |
| --- | --- | --- | --- |
| 1550 | 2.830 | 2.978 | 1648 |
| 2500 | 2.791 | 2.833 | 621 |

#### Excitons

The band structure's run gave the edges' curvatures along x, y and z, as inverse masses in units of the free electron's: 6.210, 6.200, 0.000 for holes and 7.559, 7.559, 4.966 for electrons. Their means are 4.137 and 6.695, so the reduced mass is μ = 1/(4.137 + 6.695) = 0.092. With the electronic permittivity ε = 7.68, the hydrogen model binds an exciton by 13.606 eV × μ/ε² = 21 meV, at a radius of 0.529 Å × ε/μ = 44.0 Å. The model leaves out the masses' anisotropy, and the lattice's own screening, which would lower the binding. kT at 300 K is 25.9 meV.

#### As a solar absorber

A film of thickness d with a mirror behind it absorbs the share 1 − exp(−2αd) of each energy in the standard spectrum AM1.5G (ASTM G173, 1000 W/m²), which gives its short-circuit current J. Its dark current is taken as the emission of a perfect absorber with its gap of 1.0891 eV, without spin–orbit coupling, at 300 K: J₀ = 2πq (kT)³ (x² + 2x + 2) exp(−x)/(h³c²) = 2.57e-13 mA/cm², with q the electron's charge and x the gap over kT. So a weak edge lowers the current, and isn't allowed to raise the open-circuit voltage, V = kT ln(J/J₀ + 1)/q. The efficiency is the greatest power on the diode's curve, J × V × the fill factor, over the sunlight's. All the sunlight above the gap would give 44.4 mA/cm² and 32.6%, which is Shockley and Queisser's limit. Defects, reflection and transport are left out.

| Thickness (nm) | J (mA/cm²) | Share of the light above the gap (%) | V (V) | Fill factor | Efficiency (%) |
| --- | --- | --- | --- | --- | --- |
| 50 | 10.71 | 24 | 0.811 | 0.862 | 7.5 |
| 100 | 15.99 | 36 | 0.821 | 0.863 | 11.3 |
| 200 | 22.10 | 50 | 0.829 | 0.864 | 15.8 |
| 500 | 30.29 | 68 | 0.838 | 0.865 | 21.9 |
| 1000 | 35.02 | 79 | 0.841 | 0.866 | 25.5 |
| 2000 | 38.03 | 86 | 0.843 | 0.866 | 27.8 |
| 5000 | 40.63 | 91 | 0.845 | 0.866 | 29.7 |

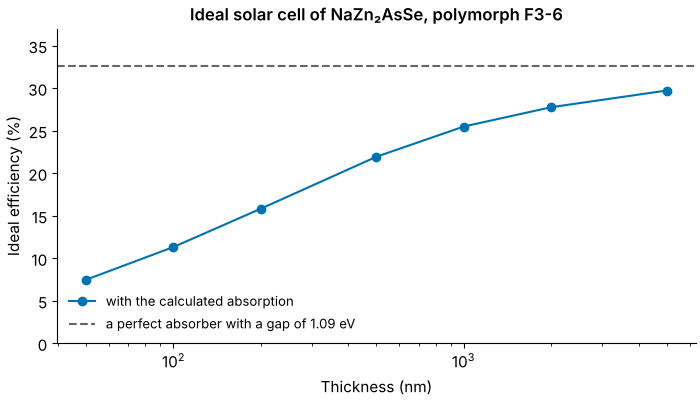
An ideal solar cell's efficiency against the film's thickness, with two passes of the light and a perfect absorber's dark current.

#### Error bars

Each value was found again from the coarser mesh's spectrum, and with the gap raised by its own error bar. Its error bar is the root of the sum of the two changes' squares. That covers the sampling of the Brillouin zone alone, and not along a₃, where both meshes have the same count. The last column has each value with r²SCAN+rVV10's own gap, and so shows how much it hangs on the functional. Neither covers excitons, local fields or the lattice's motion.

|  | Finer mesh | Coarser mesh | Gap raised by its error bar | ± | With no shift |
| --- | --- | --- | --- | --- | --- |
| Mean electronic permittivity after the shift | 7.683 | 8.554 | 7.656 | 0.871 | 8.285 |
| Least principal permittivity | 6.485 | 6.517 | 6.466 | 0.037 | 6.891 |
| Greatest principal permittivity | 8.282 | 9.573 | 8.251 | 1.291 | 8.981 |
| Mean index at 1550 nm | 2.8250 | 3.0001 | 2.8182 | 0.1753 | – |
| Birefringence at 1550 nm without local fields | 0.3746 | 0.6255 | 0.3705 | 0.2510 | – |
| Energy at which absorption first reaches 1 per µm (eV) | 1.465 | 1.091 | 1.483 | 0.374 | 1.116 |
| Absorption 0.5 eV above the least direct gap (1/µm) | 3.12 | 6.56 | 3.17 | 3.44 | 2.38 |
| Absorption 1 eV above the least direct gap (1/µm) | 1.96 | 3.34 | 1.98 | 1.37 | 1.58 |
| Ideal solar efficiency of a 500 nm film (%) | 21.94 | 25.21 | 22.25 | 3.29 | 16.47 |
| Ideal solar efficiency of a 2 µm film (%) | 27.76 | 29.37 | 28.25 | 1.67 | 20.98 |
| Solar limit of a perfect absorber with the same gap (%) | 32.59 | 32.59 | 33.09 | 0.50 | 24.41 |
| Reflectance at 589 nm (%) | 28.80 | 33.63 | 28.25 | 4.87 | 24.30 |

The error bar of HSE06's gaps is the 0.0186 eV between its two meshes, and covers the mesh alone.

#### Limits

The shift rests on HSE06. Another hybrid can give another gap, which the error bars don't cover.

Local fields differ between the axes, so they can change the birefringence by far more than its error bar here. A self-consistent response to a field includes them, and this spectrum doesn't.

Gaussians at a few k-points give the absorption just above the edge as separate bumps, and what they spill under the least direct gap is cut from ε₂ but kept in ε₁. So the onset and any thin film's efficiency are rough.



Further known sources of error: the limited number of empty bands.

## Thermoelectric transport in NaZn2AsSe (F3-6)

The bands are VASP's, in r²SCAN, with a Hubbard U where the polymorph has one.

The values are those of state F3-6, which stands for the polymorph. The bands, and any rates of scattering, are those of the calculation of the carriers.

### From the bands alone

The Seebeck coefficient S is the mean entropy that a carrier takes with it, over its charge. It depends on how the time between collisions changes with energy, and not on its size, so with few carriers, all of one kind, the bands nearly settle it. Rigid bands are filled to each doping. Two simple models show how much it hangs on the scattering: one time for all carriers, and a rate in proportion to the density of states, as sound waves give. σ/τ is the conductivity for each second of that one time. A mean S is tr(σS)/tr σ, in which each direction counts by its conductivity, so off-diagonal terms can put it outside the three entries shown. The second model's rate can turn the sign of S, which is that model's doing and no prediction. Where heat excites about as many carriers as the doping gives, electrons and holes cancel in S, which then hangs on the gap and on the ratio of their times.

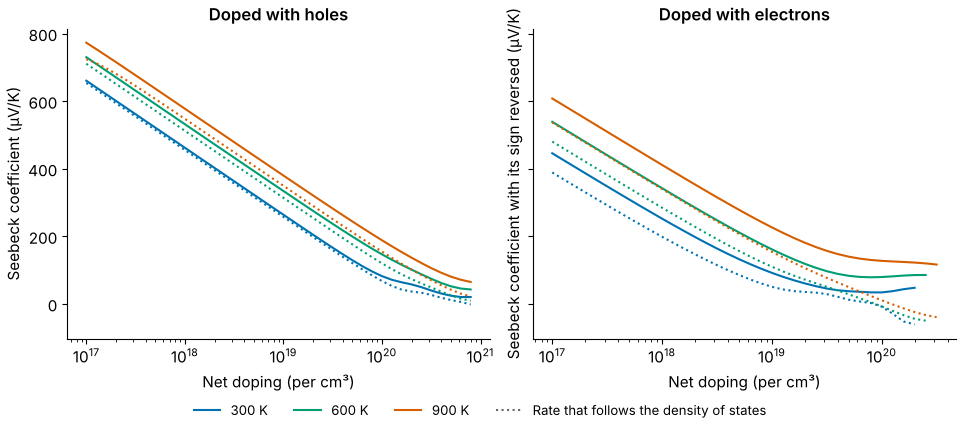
The Seebeck coefficient of NaZn2AsSe (F3-6) from its bands alone, for grains side by side. Solid lines give every carrier the same time between collisions, and dotted ones a rate of scattering in proportion to the density of states.

With holes, BoltzTraP2's sums give the following, with S in μV/K:

| T (K) | Net doping per cm³ | Fermi level into the band (eV) | S xx | S yy | S zz | Mean S | Mean S in the second model | σ/τ (S/(m s)) |
| --- | --- | --- | --- | --- | --- | --- | --- | --- |
| 300 | 10¹⁷ | −0.147 | +661 | +660 | +634 | +661 | +654 | 4.62×10¹⁵ |
| 300 | 3×10¹⁷ | −0.118 | +566 | +565 | +539 | +566 | +559 | 1.38×10¹⁶ |
| 300 | 10¹⁸ | −0.087 | +463 | +462 | +435 | +462 | +456 | 4.62×10¹⁶ |
| 300 | 3×10¹⁸ | −0.058 | +368 | +367 | +340 | +368 | +361 | 1.38×10¹⁷ |
| 300 | 10¹⁹ | −0.023 | +264 | +263 | +235 | +264 | +257 | 4.61×10¹⁷ |
| 300 | 3×10¹⁹ | +0.015 | +171 | +170 | +139 | +171 | +164 | 1.37×10¹⁸ |
| 300 | 10²⁰ | +0.086 | +82 | +82 | +58 | +82 | +68 | 4.46×10¹⁸ |
| 300 | 3×10²⁰ | +0.225 | +42 | +42 | +87 | +42 | +28 | 1.39×10¹⁹ |
| 600 | 10¹⁷ | −0.331 | +731 | +730 | +721 | +730 | +711 | 4.54×10¹⁵ |
| 600 | 3×10¹⁷ | −0.274 | +636 | +635 | +626 | +636 | +616 | 1.36×10¹⁶ |
| 600 | 10¹⁸ | −0.212 | +532 | +531 | +523 | +532 | +512 | 4.54×10¹⁶ |
| 600 | 3×10¹⁸ | −0.154 | +438 | +437 | +429 | +437 | +418 | 1.36×10¹⁷ |
| 600 | 10¹⁹ | −0.089 | +335 | +334 | +328 | +334 | +314 | 4.53×10¹⁷ |
| 600 | 3×10¹⁹ | −0.023 | +242 | +241 | +241 | +241 | +220 | 1.36×10¹⁸ |
| 600 | 10²⁰ | +0.071 | +147 | +146 | +173 | +147 | +120 | 4.49×10¹⁸ |
| 600 | 3×10²⁰ | +0.218 | +77 | +77 | +141 | +77 | +51 | 1.35×10¹⁹ |
| 900 | 10¹⁷ | −0.532 | +774 | +773 | −838 | +773 | +724 | 4.50×10¹⁵ |
| 900 | 3×10¹⁷ | −0.447 | +681 | +681 | +73 | +681 | +649 | 1.35×10¹⁶ |
| 900 | 10¹⁸ | −0.353 | +578 | +577 | +568 | +578 | +548 | 4.49×10¹⁶ |
| 900 | 3×10¹⁸ | −0.268 | +484 | +483 | +551 | +483 | +453 | 1.35×10¹⁷ |
| 900 | 10¹⁹ | −0.171 | +380 | +380 | +459 | +380 | +350 | 4.48×10¹⁷ |
| 900 | 3×10¹⁹ | −0.079 | +287 | +286 | +375 | +287 | +255 | 1.34×10¹⁸ |
| 900 | 10²⁰ | +0.042 | +189 | +188 | +301 | +188 | +155 | 4.46×10¹⁸ |
| 900 | 3×10²⁰ | +0.203 | +109 | +109 | +263 | +109 | +73 | 1.31×10¹⁹ |

With four different tenths of the k-points left out of the fit, the mean S at 300 K and 10¹⁹ holes per cm³ is +263.9, +263.9, +263.9 and +263.9.

With electrons, BoltzTraP2's sums give the following, with S in μV/K:

| T (K) | Net doping per cm³ | Fermi level into the band (eV) | S xx | S yy | S zz | Mean S | Mean S in the second model | σ/τ (S/(m s)) |
| --- | --- | --- | --- | --- | --- | --- | --- | --- |
| 300 | 10¹⁷ | −0.070 | −449 | −449 | −434 | −446 | −389 | 1.76×10¹⁶ |
| 300 | 3×10¹⁷ | −0.040 | −356 | −356 | −340 | −352 | −296 | 5.26×10¹⁶ |
| 300 | 10¹⁸ | −0.005 | −256 | −256 | −239 | −252 | −199 | 1.73×10¹⁷ |
| 300 | 3×10¹⁸ | +0.034 | −173 | −173 | −150 | −168 | −118 | 5.04×10¹⁷ |
| 300 | 10¹⁹ | +0.097 | −100 | −100 | −58 | −92 | −51 | 1.51×10¹⁸ |
| 300 | 3×10¹⁹ | +0.195 | −52 | −52 | −5 | −47 | −30 | 3.62×10¹⁸ |
| 300 | 10²⁰ | +0.396 | −34 | −34 | −35 | −34 | +8 | 9.93×10¹⁸ |
| 600 | 10¹⁷ | −0.199 | −548 | −548 | −501 | −539 | −480 | 1.50×10¹⁶ |
| 600 | 3×10¹⁷ | −0.142 | −454 | −454 | −407 | −445 | −386 | 4.50×10¹⁶ |
| 600 | 10¹⁸ | −0.077 | −351 | −352 | −304 | −342 | −285 | 1.49×10¹⁷ |
| 600 | 3×10¹⁸ | −0.013 | −261 | −261 | −211 | −252 | −196 | 4.36×10¹⁷ |
| 600 | 10¹⁹ | +0.071 | −170 | −170 | −114 | −161 | −110 | 1.35×10¹⁸ |
| 600 | 3×10¹⁹ | +0.181 | −104 | −104 | −60 | −99 | −53 | 3.51×10¹⁸ |
| 600 | 10²⁰ | +0.363 | −81 | −81 | −64 | −79 | +7 | 9.36×10¹⁸ |
| 900 | 10¹⁷ | −0.355 | −617 | −617 | −557 | −608 | −537 | 1.29×10¹⁶ |
| 900 | 3×10¹⁷ | −0.270 | −523 | −524 | −462 | −514 | −443 | 3.86×10¹⁶ |
| 900 | 10¹⁸ | −0.175 | −421 | −421 | −359 | −411 | −340 | 1.28×10¹⁷ |
| 900 | 3×10¹⁸ | −0.085 | −329 | −329 | −267 | −320 | −248 | 3.78×10¹⁷ |
| 900 | 10¹⁹ | +0.024 | −235 | −235 | −172 | −226 | −154 | 1.20×10¹⁸ |
| 900 | 3×10¹⁹ | +0.146 | −165 | −165 | −111 | −159 | −80 | 3.23×10¹⁸ |
| 900 | 10²⁰ | +0.316 | −131 | −131 | −86 | −127 | −11 | 8.63×10¹⁸ |
| 900 | 3×10²⁰ | +0.476 | −122 | −122 | −48 | −117 | +38 | 1.98×10¹⁹ |

With four different tenths of the k-points left out of the fit, the mean S at 300 K and 10¹⁹ electrons per cm³ is −91.8, −91.6, −91.8 and −91.8.

### Limits

The error bar on a Seebeck coefficient from the bands alone is its largest change when a tenth of the k-points is left out of the fit. That covers the sampling alone, and not the functional or the model. Along [0 0 −1] the holes' mass is over 3, so their motion that way would be by hopping, and band transport's values along it aren't to be believed. Spin–orbit coupling is left out of F3-6, though heavy elements make up much of a band edge in the run that relaxed the cell, so that side's mass is uncertain. No power factor is given. It would need the static permittivity and the elastic constants of this cell from DFT. The bands are taken as rigid, and as they are at 0 K. Whether the crystal can be doped so far, or survives these temperatures, isn't decided here.
